# Simulated properties of Fr3Pd5, polymorph S33

Fr3Pd5 is treated as an alloy, with no charges. A structure search gave the polymorphs and their orderings their names. “The learned potential” is the interatomic potential of that search. PET-MAD and PET-OMat are open learned potentials, and are named wherever they're used. These logs supplement a report on the compound, whose other calculations supply the inputs that aren't derived here.

S33, an ordered state, as relaxed in r²SCAN+rVV10 with no U, in fractional coordinates:
P1; a 5.223, b 9.976, c 11.535, α 74.2, β 82.5, γ 78.3
Fr 0.090 0.205 0.419
Fr 0.776 0.205 0.085
Fr 0.463 0.206 0.748
Fr 0.080 0.794 0.936
Fr 0.388 0.790 0.275
Fr 0.763 0.791 0.603
Pd 0.358 0.535 0.700
Pd 0.966 0.533 0.300
Pd 0.883 0.463 0.716
Pd 0.490 0.462 0.315
Pd 0.173 0.504 0.507
Pd 0.676 0.492 0.509
Pd 0.083 0.475 0.912
Pd 0.763 0.525 0.103
Pd 0.278 0.478 0.113
Pd 0.569 0.520 0.902
Fr has 11 or 13 neighbours at 3.12–5.02 Å (uncounted ones from 4.12); Pd has 9 or 10 neighbours at 2.61–3.96 Å.

A calculation below may use another cell or other axes, or relax the structure again.

## Charges and bonding of Fr3Pd5 in polymorph S33

It is one ordered structure, in space group P1.

Bader's analysis divides space at the surfaces across which the electron density has no gradient, so that each nucleus has a basin. The basins were found in the density of all electrons, rebuilt from the projector-augmented waves, with the weights of Yu and Trinkle in critic2. The smooth valence density was then added up in them, since a grid can't resolve the cusps at the nuclei.

The cell has 16 atoms, and these vectors in Å, which fix the axes x, y and z and all fractional coordinates: a₁ = (5.2118, 0.0001, 0.3418); a₂ = (1.5179, 11.4326, -0.2396); a₃ = (1.4029, 2.7590, 9.4833). The density is that of r²SCAN+rVV10 in VASP at 600 eV, on a 7×3×4 mesh of k-points, and is tabulated on a grid of 80×180×144 points.

```
       N       E                     dE             d eps       ncg     rms          rms(c)
DAV:   1    -0.582004200259E+03   -0.58200E+03   -0.44200E+00 15952   0.179E+01    0.353E+00
DAV:   2    -0.582109168026E+03   -0.10497E+00   -0.34294E+00 19448   0.200E+01    0.441E+00
DAV:   3    -0.581854807816E+03    0.25436E+00   -0.13255E+00 18760   0.113E+01    0.187E+00
DAV:   4    -0.581867030328E+03   -0.12223E-01   -0.22765E-01 20196   0.358E+00    0.159E+00
DAV:   5    -0.581864143566E+03    0.28868E-02   -0.38108E-02 16600   0.219E+00    0.100E+00
DAV:   6    -0.581864773937E+03   -0.63037E-03   -0.24457E-02 19536   0.155E+00    0.389E-01
DAV:   7    -0.581863380542E+03    0.13934E-02   -0.20836E-02 18680   0.174E+00    0.237E-01
DAV:   8    -0.581862941056E+03    0.43949E-03   -0.49352E-03 18920   0.750E-01    0.130E-01
DAV:   9    -0.581863036051E+03   -0.94996E-04   -0.11431E-03 19552   0.257E-01    0.977E-02
DAV:  10    -0.581863058902E+03   -0.22851E-04   -0.19302E-04 19376   0.107E-01    0.618E-02
DAV:  11    -0.581863091359E+03   -0.32457E-04   -0.10741E-04 17424   0.127E-01    0.277E-02
DAV:  12    -0.581863090697E+03    0.66235E-06   -0.56225E-05 13800   0.102E-01    0.116E-02
DAV:  13    -0.581863087749E+03    0.29478E-05   -0.73665E-06  6872   0.321E-02
   1 F= -.58186309E+03 E0= -.58184135E+03  d E =-.434661E-01
```

This is critic2's table, with the atoms in order of atomic number. Volumes are in bohr³, each of 0.14818 Å³. The last column has the valence electrons in each basin, and the columns cp, ncp and mult, which label the sites, aren't used. Nor are Pop and Lap, the sums of the whole density and its Laplacian, which the cusps spoil.

```
* Integrated atomic properties
# Integrable properties 1 to 4
# Id   cp   ncp   Name  Z   mult     Volume            Pop             Lap          electrons
  1    1    1      Pd   46  --   1.54627778E+02  4.70845420E+01 -8.81800499E-01  1.83490284E+01
  2    2    2      Pd   46  --   1.55378641E+02  4.60760630E+01  1.15602972E+00  1.83465955E+01
  3    3    3      Pd   46  --   1.54862347E+02  4.46769409E+01  8.15557065E-01  1.83469341E+01
  4    4    4      Pd   46  --   1.54898927E+02  4.46669419E+01 -1.68058263E-01  1.83496290E+01
  5    5    5      Pd   46  --   1.51466211E+02  4.47655662E+01  3.53657055E-01  1.83540505E+01
  6    6    6      Pd   46  --   1.51771512E+02  4.51851514E+01  1.74277527E-01  1.83539813E+01
  7    7    7      Pd   46  --   1.55697756E+02  4.47369698E+01  3.05770252E+00  1.83515072E+01
  8    8    8      Pd   46  --   1.56017352E+02  4.47455899E+01  1.93837273E+00  1.83513817E+01
  9    9    9      Pd   46  --   1.56203148E+02  4.47905218E+01  7.73792581E-02  1.83466416E+01
  10   10   10     Pd   46  --   1.56097076E+02  4.47383090E+01  4.01822409E-01  1.83477689E+01
  11   11   11     Fr   87  --   3.75444519E+02  8.03661466E+01 -5.32027129E-01  8.41746593E+00
  12   12   12     Fr   87  --   3.79707098E+02  8.09047315E+01 -3.08869766E+00  8.41737627E+00
  13   13   13     Fr   87  --   3.76090215E+02  8.18459594E+01  1.46126342E+00  8.41614775E+00
  14   14   14     Fr   87  --   3.79475720E+02  7.94138450E+01 -3.11049815E+00  8.41779262E+00
  15   15   15     Fr   87  --   3.76458413E+02  8.44264533E+01 -1.87529103E-01  8.41639634E+00
  16   16   16     Fr   87  --   3.74903487E+02  8.42059005E+01 -1.46745090E+00  8.41730359E+00
------------------------------------------------------------------------------------------------
  Sum                            3.80910020E+03  9.42629632E+02 -3.45456996E-12  2.34000001E+02
```

critic2 took 4.4 s, reading the grids included, with 16 threads (AMD EPYC).

The basins hold 234.000 of the cell's 234 valence electrons, and fill 564.45 of its 564.45 Å³. An atom's charge is the valence count that the calculation gives it, less the electrons N in its basin. Its radius is that of a sphere of the basin's volume.

| Site | Atoms | Fractional position | Valence | N | Charge (e) | Volume (Å³) | Radius (Å) |
| --- | --- | --- | --- | --- | --- | --- | --- |
| Fr1 | 1 | 0.910 0.581 0.795 | 9 | 8.418 | +0.582 | 55.64 | 2.37 |
| Fr2 | 1 | 0.224 0.915 0.795 | 9 | 8.417 | +0.583 | 56.27 | 2.38 |
| Fr3 | 1 | 0.537 0.252 0.794 | 9 | 8.416 | +0.584 | 55.73 | 2.37 |
| Fr4 | 1 | 0.920 0.064 0.206 | 9 | 8.418 | +0.582 | 56.23 | 2.38 |
| Fr5 | 1 | 0.612 0.725 0.210 | 9 | 8.416 | +0.584 | 55.79 | 2.37 |
| Fr6 | 1 | 0.237 0.397 0.209 | 9 | 8.417 | +0.583 | 55.55 | 2.37 |
| Pd1 | 1 | 0.642 0.300 0.465 | 18 | 18.349 | -0.349 | 22.91 | 1.76 |
| Pd2 | 1 | 0.034 0.700 0.467 | 18 | 18.347 | -0.347 | 23.02 | 1.76 |
| Pd3 | 1 | 0.117 0.284 0.537 | 18 | 18.347 | -0.347 | 22.95 | 1.76 |
| Pd4 | 1 | 0.510 0.685 0.538 | 18 | 18.350 | -0.350 | 22.95 | 1.76 |
| Pd5 | 1 | 0.827 0.493 0.496 | 18 | 18.354 | -0.354 | 22.44 | 1.75 |
| Pd6 | 1 | 0.324 0.491 0.508 | 18 | 18.354 | -0.354 | 22.49 | 1.75 |
| Pd7 | 1 | 0.917 0.088 0.525 | 18 | 18.352 | -0.352 | 23.07 | 1.77 |
| Pd8 | 1 | 0.237 0.897 0.475 | 18 | 18.351 | -0.351 | 23.12 | 1.77 |
| Pd9 | 1 | 0.722 0.887 0.522 | 18 | 18.347 | -0.347 | 23.15 | 1.77 |
| Pd10 | 1 | 0.431 0.098 0.480 | 18 | 18.348 | -0.348 | 23.13 | 1.77 |

For an error bar the charges were found again in r²SCAN with lighter settings: 500 eV, a 5×2×3 mesh, a grid of 64×144×120 points and no rVV10.

```
* Integrated atomic properties
# Integrable properties 1 to 4
# Id   cp   ncp   Name  Z   mult     Volume            Pop             Lap          electrons
  1    1    1      Pd   46  --   1.54480305E+02  5.13484812E+01 -2.49662763E+00  1.83534338E+01
  2    2    2      Pd   46  --   1.55148482E+02  5.32584716E+01 -9.36757289E-01  1.83502816E+01
  3    3    3      Pd   46  --   1.54636744E+02  4.42755551E+01 -3.01336283E+00  1.83507409E+01
  4    4    4      Pd   46  --   1.54765458E+02  4.39991888E+01 -2.03534486E+00  1.83539729E+01
  5    5    5      Pd   46  --   1.51212904E+02  4.50127818E+01  8.47549189E-01  1.83540423E+01
  6    6    6      Pd   46  --   1.51505025E+02  4.49774273E+01  1.29733433E+00  1.83538610E+01
  7    7    7      Pd   46  --   1.55525964E+02  4.47955164E+01  1.30762976E+01  1.83534806E+01
  8    8    8      Pd   46  --   1.55857778E+02  4.92123176E+01  7.72768493E+00  1.83535766E+01
  9    9    9      Pd   46  --   1.55888117E+02  4.46165447E+01 -1.33368337E-03  1.83483474E+01
  10   10   10     Pd   46  --   1.55781177E+02  4.43515125E+01  2.21385367E+00  1.83493113E+01
  11   11   11     Fr   87  --   3.75795797E+02  8.05963237E+01  2.26438388E+00  8.41384538E+00
  12   12   12     Fr   87  --   3.80103626E+02  7.93264576E+01 -6.97303508E+00  8.41355414E+00
  13   13   13     Fr   87  --   3.76446177E+02  7.92012717E+01 -3.63355685E-01  8.41178613E+00
  14   14   14     Fr   87  --   3.79865082E+02  8.98040375E+01 -1.14645836E+01  8.41397199E+00
  15   15   15     Fr   87  --   3.76806877E+02  7.97334579E+01 -2.35385891E+00  8.41199498E+00
  16   16   16     Fr   87  --   3.75280683E+02  8.68044492E+01  2.21115591E+00  8.41379978E+00
------------------------------------------------------------------------------------------------
  Sum                            3.80910020E+03  9.61313795E+02 -5.30375743E-12  2.34000001E+02
```

critic2 took 4.5 s, reading the grids included, with 16 threads (AMD EPYC).

The error bar is the size of the change in each element's mean. It covers the settings, but neither the functional nor the choice of how to divide space.

| Element | First run (e) | Lighter settings (e) | ± |
| --- | --- | --- | --- |
| Fr | +0.583 | +0.587 | 0.004 |
| Pd | -0.350 | -0.352 | 0.002 |

Hirshfeld's rule divides space otherwise. It shares the density at each point among the atoms in proportion to their free, neutral densities, and usually gives smaller charges. Here it was applied to the smooth valence density of the first run.

```
* Integrated atomic properties
# Integrable properties 1 to 4
# Id   cp   ncp   Name  Z   mult     Volume            Pop             Lap          electrons
  1    1    1      Pd   46  --   1.30213292E+02  4.68032894E+01 -7.01459218E-01  1.80664825E+01
  2    2    2      Pd   46  --   1.30737065E+02  4.57974590E+01 -6.90830211E-01  1.80668726E+01
  3    3    3      Pd   46  --   1.30404417E+02  4.43979515E+01 -6.94552309E-01  1.80667609E+01
  4    4    4      Pd   46  --   1.30415620E+02  4.43853254E+01 -6.97573713E-01  1.80667516E+01
  5    5    5      Pd   46  --   1.29482556E+02  4.44830392E+01 -6.71354496E-01  1.80712094E+01
  6    6    6      Pd   46  --   1.29640900E+02  4.49026503E+01 -6.72082183E-01  1.80711925E+01
  7    7    7      Pd   46  --   1.31152781E+02  4.44552868E+01 -6.70163082E-01  1.80691042E+01
  8    8    8      Pd   46  --   1.31259351E+02  4.44639640E+01 -6.71829410E-01  1.80689689E+01
  9    9    9      Pd   46  --   1.31740628E+02  4.45128963E+01 -6.66180051E-01  1.80684223E+01
  10   10   10     Pd   46  --   1.31723875E+02  4.44599235E+01 -6.65958983E-01  1.80688462E+01
  11   11   11     Fr   87  --   4.15371184E+02  8.08330949E+01  1.13256767E+00  8.88572393E+00
  12   12   12     Fr   87  --   4.20011093E+02  8.13706497E+01  1.12662113E+00  8.88468666E+00
  13   13   13     Fr   87  --   4.16055249E+02  8.23151389E+01  1.13944167E+00  8.88665371E+00
  14   14   14     Fr   87  --   4.20002596E+02  7.98794644E+01  1.12571527E+00  8.88481181E+00
  15   15   15     Fr   87  --   4.16319501E+02  8.48956860E+01  1.13964947E+00  8.88694792E+00
  16   16   16     Fr   87  --   4.14570089E+02  8.46738127E+01  1.13798844E+00  8.88656567E+00
------------------------------------------------------------------------------------------------
  Sum                            3.80910020E+03  9.42629632E+02  3.63166608E-10  2.34000001E+02
```

critic2 took 13.2 s, reading the grids included, with 16 threads (AMD EPYC).

| Element | Valence | Mean N | Hirshfeld charge (e) | Bader charge (e) |
| --- | --- | --- | --- | --- |
| Fr | 9 | 8.886 | +0.114 | +0.583 |
| Pd | 18 | 18.068 | -0.068 | -0.350 |

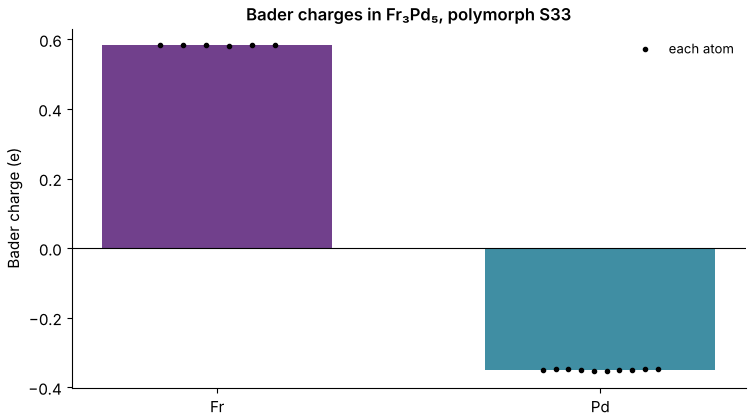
The Bader charge of each atom (dots) and each element's mean (bars).

Neighbours are pairs with no third atom in the sphere that they span, and within 1.2 times either atom's nearest distance, with each distance scaled by the two covalent radii. A contact with under a fifth of the density of the densest one between the same elements is left out, as is one whose line dips twice. Along each pair's straight line the density of all electrons was interpolated, and its least value found. That lies close to the bond critical point of an unbent bond. It is low where closed shells touch, and higher where electrons are shared. Its place divides the distance into two radii.

| Pair | Distance (Å) | In the cell | Least density (e/Å³) | First radius (Å) | Second radius (Å) |
| --- | --- | --- | --- | --- | --- |
| Pd5–Pd6 | 2.608 | 1 | 0.380 | 1.30 | 1.30 |
| Pd5–Pd6 | 2.619 | 1 | 0.373 | 1.31 | 1.31 |
| Pd2–Pd9 | 2.638 | 1 | 0.366 | 1.32 | 1.32 |
| Pd10–Pd3 | 2.643 | 1 | 0.363 | 1.32 | 1.32 |
| Pd10–Pd7 | 2.644 | 1 | 0.362 | 1.32 | 1.32 |
| Pd10–Pd7 | 2.647 | 1 | 0.361 | 1.32 | 1.32 |
| Pd4–Pd8 | 2.649 | 1 | 0.360 | 1.32 | 1.32 |
| Pd8–Pd9 | 2.649 | 1 | 0.359 | 1.32 | 1.32 |
| Pd8–Pd9 | 2.651 | 1 | 0.359 | 1.33 | 1.33 |
| Pd1–Pd7 | 2.652 | 1 | 0.359 | 1.33 | 1.33 |
| Pd3–Pd7 | 2.654 | 1 | 0.352 | 1.33 | 1.33 |
| Pd3–Pd5 | 2.654 | 1 | 0.359 | 1.33 | 1.33 |
| Pd1–Pd10 | 2.655 | 1 | 0.352 | 1.33 | 1.33 |
| Pd4–Pd9 | 2.655 | 1 | 0.352 | 1.33 | 1.33 |
| Pd2–Pd8 | 2.656 | 1 | 0.351 | 1.33 | 1.33 |
| Pd2–Pd6 | 2.657 | 1 | 0.357 | 1.33 | 1.33 |
| Pd1–Pd6 | 2.658 | 1 | 0.357 | 1.33 | 1.33 |
| Pd1–Pd5 | 2.661 | 1 | 0.351 | 1.33 | 1.33 |
| Pd4–Pd5 | 2.662 | 1 | 0.355 | 1.33 | 1.33 |
| Pd3–Pd6 | 2.663 | 1 | 0.350 | 1.33 | 1.33 |
| Pd4–Pd6 | 2.663 | 1 | 0.349 | 1.33 | 1.33 |
| Pd2–Pd5 | 2.665 | 1 | 0.349 | 1.33 | 1.33 |
| Pd7–Pd9 | 2.666 | 1 | 0.347 | 1.33 | 1.33 |
| Pd10–Pd8 | 2.666 | 1 | 0.347 | 1.33 | 1.33 |
| Pd10–Pd9 | 2.679 | 1 | 0.345 | 1.34 | 1.34 |
| Pd7–Pd8 | 2.683 | 1 | 0.344 | 1.34 | 1.34 |
| Fr3–Pd1 | 3.117 | 1 | 0.186 | 1.62 | 1.50 |
| Fr5–Pd4 | 3.119 | 1 | 0.186 | 1.62 | 1.50 |
| Fr6–Pd3 | 3.135 | 1 | 0.181 | 1.63 | 1.50 |
| Fr1–Pd2 | 3.150 | 1 | 0.176 | 1.64 | 1.51 |
| Fr2–Pd8 | 3.247 | 1 | 0.151 | 1.66 | 1.59 |
| Fr4–Pd7 | 3.268 | 1 | 0.146 | 1.67 | 1.60 |
| Fr4–Pd9 | 3.305 | 1 | 0.138 | 1.69 | 1.62 |
| Fr2–Pd10 | 3.333 | 1 | 0.132 | 1.70 | 1.63 |
| Fr4–Pd10 | 3.416 | 1 | 0.115 | 1.74 | 1.67 |
| Fr2–Pd9 | 3.418 | 1 | 0.114 | 1.74 | 1.67 |
| Fr4–Pd8 | 3.433 | 1 | 0.112 | 1.75 | 1.68 |
| Fr2–Pd7 | 3.436 | 1 | 0.111 | 1.75 | 1.68 |
| Fr1–Pd4 | 3.496 | 1 | 0.102 | 1.78 | 1.71 |
| Fr6–Pd1 | 3.496 | 1 | 0.102 | 1.78 | 1.71 |
| Fr1–Pd5 | 3.513 | 1 | 0.103 | 1.79 | 1.72 |
| Fr1–Pd6 | 3.530 | 1 | 0.099 | 1.80 | 1.73 |
| Fr5–Pd2 | 3.532 | 1 | 0.097 | 1.80 | 1.73 |
| Fr3–Pd3 | 3.537 | 1 | 0.097 | 1.80 | 1.73 |
| Fr6–Pd5 | 3.554 | 1 | 0.096 | 1.81 | 1.74 |
| Fr6–Pd6 | 3.561 | 1 | 0.097 | 1.82 | 1.74 |
| Fr5–Pd5 | 3.596 | 1 | 0.091 | 1.83 | 1.76 |
| Fr3–Pd3 | 3.610 | 1 | 0.088 | 1.84 | 1.77 |
| Fr3–Pd6 | 3.623 | 1 | 0.088 | 1.85 | 1.78 |
| Fr5–Pd2 | 3.637 | 1 | 0.085 | 1.85 | 1.78 |
| Fr5–Pd6 | 3.646 | 1 | 0.087 | 1.82 | 1.82 |
| Fr6–Pd1 | 3.684 | 1 | 0.081 | 1.88 | 1.81 |
| Fr3–Pd5 | 3.688 | 1 | 0.084 | 1.84 | 1.84 |
| Fr1–Pd4 | 3.727 | 1 | 0.077 | 1.86 | 1.86 |
| Fr3–Pd7 | 3.786 | 1 | 0.074 | 1.89 | 1.89 |
| Fr5–Pd8 | 3.811 | 1 | 0.072 | 1.91 | 1.91 |
| Fr6–Pd10 | 3.917 | 1 | 0.067 | 1.96 | 1.96 |
| Fr1–Pd9 | 3.965 | 1 | 0.064 | 1.94 | 2.02 |
| Fr1–Fr2 | 4.384 | 1 | 0.025 | 2.19 | 2.19 |
| Fr4–Fr6 | 4.395 | 1 | 0.024 | 2.20 | 2.20 |
| Fr4–Fr5 | 4.399 | 1 | 0.024 | 2.20 | 2.20 |
| Fr2–Fr3 | 4.404 | 1 | 0.024 | 2.20 | 2.20 |
| Fr5–Fr6 | 4.481 | 1 | 0.022 | 2.24 | 2.24 |
| Fr1–Fr3 | 4.486 | 1 | 0.022 | 2.24 | 2.24 |

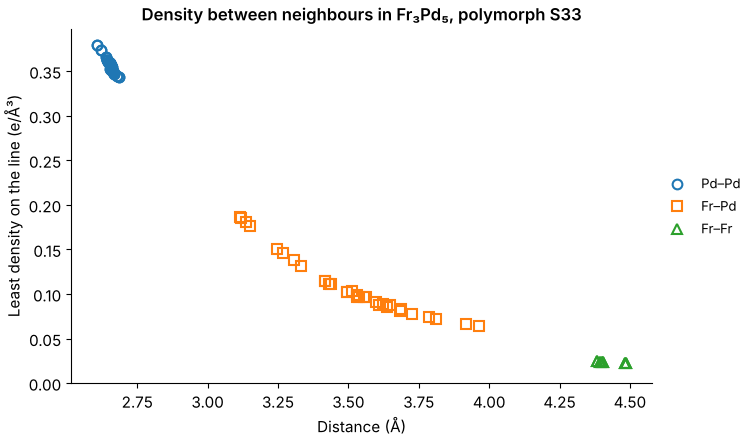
The least electron density on the straight line between each pair of neighbours, against their distance.

This is the density in e/Å³ along the densest contact of each pair of elements, against the share of the way from the first atom to the second.

| Share | Pd–Pd, 2.61 Å | Fr–Pd, 3.12 Å | Fr–Fr, 4.38 Å |
| --- | --- | --- | --- |
| 0.15 | 15.5 | 18.6 | 4.46 |
| 0.20 | 9.08 | 5.69 | 1.43 |
| 0.25 | 4.35 | 2.2 | 0.646 |
| 0.30 | 2 | 1.13 | 0.292 |
| 0.35 | 0.998 | 0.639 | 0.129 |
| 0.40 | 0.584 | 0.376 | 0.0592 |
| 0.45 | 0.421 | 0.241 | 0.0316 |
| 0.50 | 0.38 | 0.189 | 0.0245 |
| 0.55 | 0.421 | 0.2 | 0.0315 |
| 0.60 | 0.584 | 0.277 | 0.0589 |
| 0.65 | 0.998 | 0.466 | 0.129 |
| 0.70 | 2 | 0.936 | 0.291 |
| 0.75 | 4.35 | 2.16 | 0.646 |
| 0.80 | 9.08 | 5.37 | 1.43 |
| 0.85 | 15.5 | 11.8 | 4.46 |

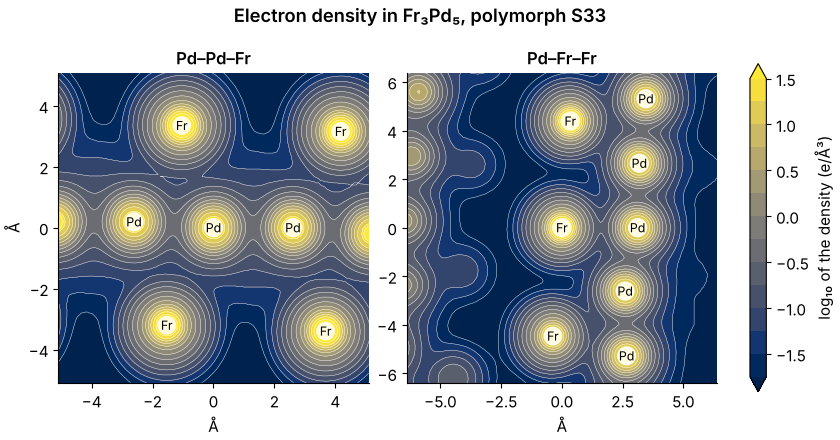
The density of all electrons in planes through Pd–Pd–Fr and Pd–Fr–Fr, with contours a quarter of a decade apart. Atoms within 0.35 Å of a plane are labelled.

The electron localisation function, ELF, is near 1 where electrons pair, 0.5 in a uniform gas, and near 0 between closed shells. It was found from the smooth valence orbitals on a grid of 32×70×60 points, so it is only qualitative near a nucleus, and means nothing inside the cores. These are its values along the same lines.

| Share | Pd–Pd | Fr–Pd | Fr–Fr |
| --- | --- | --- | --- |
| 0.25 | 0.59 | 0.89 | 0.87 |
| 0.30 | 0.46 | 0.88 | 0.79 |
| 0.35 | 0.31 | 0.79 | 0.58 |
| 0.40 | 0.23 | 0.57 | 0.22 |
| 0.45 | 0.21 | 0.28 | 0.04 |
| 0.50 | 0.21 | 0.13 | 0.02 |
| 0.55 | 0.21 | 0.14 | 0.04 |
| 0.60 | 0.23 | 0.21 | 0.22 |
| 0.65 | 0.31 | 0.28 | 0.58 |
| 0.70 | 0.46 | 0.38 | 0.78 |
| 0.75 | 0.59 | 0.52 | 0.87 |

| Pair | Mean ELF where the density is least |
| --- | --- |
| Pd–Pd | 0.21 |
| Fr–Pd | 0.09 |
| Fr–Fr | 0.02 |

Its maxima above 0.6 that lie over 0.45 Å from every nucleus mark bonding pairs, lone pairs, or the closed outer shell of an anion or a cation. One this close to a heavy atom can lie inside its core. In a void with almost no density the function is unreliable. This is the highest beside each site.

| Nearest site | ELF | Fractional position | Distance (Å) | Next nearest | Its distance (Å) |
| --- | --- | --- | --- | --- | --- |
| Fr5 | 0.90 | 0.656 0.786 0.233 | 0.87 | Pd4 | 2.92 |
| Fr3 | 0.90 | 0.562 0.186 0.767 | 0.87 | Pd1 | 2.90 |
| Fr1 | 0.90 | 0.938 0.657 0.767 | 0.87 | Pd2 | 2.84 |
| Fr2 | 0.90 | 0.281 0.986 0.767 | 0.86 | Pd10 | 2.79 |
| Fr6 | 0.90 | 0.281 0.457 0.233 | 0.86 | Pd6 | 2.93 |
| Fr4 | 0.90 | 0.000 0.114 0.233 | 0.89 | Pd7 | 2.79 |
| Pd10 | 0.67 | 0.375 0.129 0.450 | 0.50 | Pd3 | 2.35 |
| Pd5 | 0.67 | 0.781 0.457 0.533 | 0.52 | Pd1 | 2.35 |
| Pd9 | 0.67 | 0.781 0.857 0.550 | 0.49 | Pd2 | 2.34 |
| Pd2 | 0.67 | 0.125 0.700 0.433 | 0.52 | Pd4 | 2.41 |
| Pd1 | 0.67 | 0.688 0.271 0.433 | 0.52 | Pd7 | 2.34 |
| Pd7 | 0.67 | 0.844 0.114 0.550 | 0.52 | Pd1 | 2.28 |
| Pd6 | 0.67 | 0.250 0.500 0.550 | 0.53 | Pd5 | 2.39 |
| Pd4 | 0.67 | 0.469 0.714 0.567 | 0.50 | Pd8 | 2.34 |
| Pd8 | 0.67 | 0.312 0.871 0.450 | 0.53 | Pd4 | 2.28 |
| Pd3 | 0.67 | 0.125 0.314 0.567 | 0.52 | Pd6 | 2.29 |

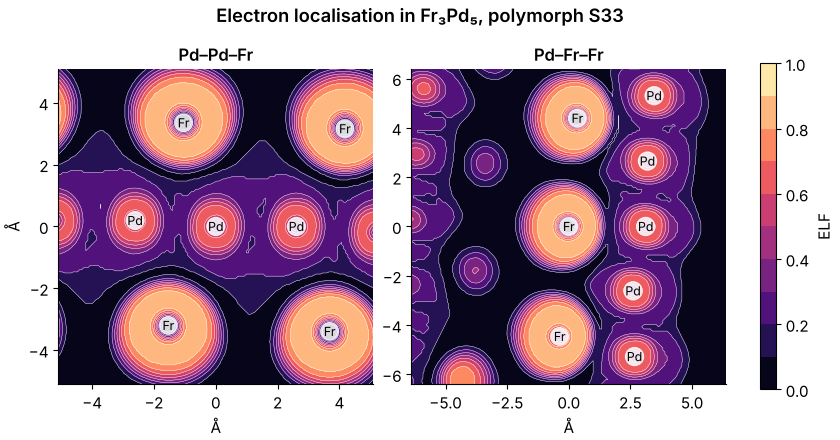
The electron localisation function of the valence electrons in planes through Pd–Pd–Fr and Pd–Fr–Fr. Atoms within 0.35 Å of a plane are labelled, and values inside their cores mean nothing. Any specks or ragged edges where the density is low are numerical noise.

VASP averages an electron's electrostatic energy in the smooth density over a small sphere round each nucleus. Between atoms of one element, a lower energy tends to bind the core electrons more tightly. It isn't a core level, which also feels exchange and correlation, and the true shape of the atom's own shells inside its sphere. So calculated core levels can split by more or less. These are VASP's values in eV, with the atoms in order of atomic number.

```
 average (electrostatic) potential at core
       1 -98.5790       2 -98.5646       3 -98.5701       4 -98.5771       5 -98.5379
       6 -98.5368       7 -98.5502       8 -98.5507       9 -98.5492      10 -98.5456
      11 -57.1385      12 -57.1391      13 -57.1228      14 -57.1405      15 -57.1206
      16 -57.1325
```

| Site | Energy at the core (eV) | Below the element's mean (eV) | Madelung potential of the Bader charges (V) |
| --- | --- | --- | --- |
| Fr1 | -57.139 | +0.01 | -3.02 |
| Fr2 | -57.139 | +0.01 | -3.05 |
| Fr3 | -57.123 | -0.01 | -3.08 |
| Fr4 | -57.141 | +0.01 | -3.04 |
| Fr5 | -57.121 | -0.01 | -3.08 |
| Fr6 | -57.133 | 0.00 | -3.04 |
| Pd1 | -98.579 | +0.02 | -2.06 |
| Pd2 | -98.565 | +0.01 | -2.11 |
| Pd3 | -98.570 | +0.01 | -2.09 |
| Pd4 | -98.577 | +0.02 | -2.06 |
| Pd5 | -98.538 | -0.02 | -2.20 |
| Pd6 | -98.537 | -0.02 | -2.21 |
| Pd7 | -98.550 | -0.01 | -2.19 |
| Pd8 | -98.551 | -0.01 | -2.18 |
| Pd9 | -98.549 | -0.01 | -2.25 |
| Pd10 | -98.546 | -0.01 | -2.24 |

The Madelung potentials are Ewald sums over point charges at the other nuclei. A higher one binds electrons more tightly, but it leaves out the atom's own charge and the shapes of its neighbours, so it need not follow small shifts. Their energy, E = ½ Σ qV, is -0.10 eV per atom with the Bader charges.

## Thermal conductivity of the lattice of polymorph S33

The potential here is PET-MAD (pet-mad-s v1.6.0), an open one that learned r²SCAN and covers these elements. It has no spin–orbit coupling, and no bar covers that. Fr is given a mass of 223.02, and the heat and damage of radioactive decay are left out.

Phonons carry heat in two ways. Each mode travels as a particle until it is scattered, which gives κ = Σ c·v·v·τ/V from its heat capacity c, group velocity v and lifetime τ. Where branches lie closer together than their widths, heat also passes between them like a wave. That second part, the coherence, comes from the terms of the Green–Kubo formula that join two different branches at one wave vector, each weighted by a Lorentzian of their difference in frequency with the sum of their widths. It is negligible in simple crystals, but its share grows with temperature, and it can dominate in large or soft cells. Both need the modes' widths, and so the cubic part of the energy.

### Polymorph S33

The structure (16 atoms in the primitive cell) is at rest in the potential, and its harmonic constants come from a supercell of 160 atoms.

#### How anharmonic it is

Six supercells were drawn at each temperature from the harmonic phonons' own distribution of displacements, with zero-point motion and without modes under 0.3 THz. The measure is the rms of the force that the harmonic constants miss, over the rms of the whole force. Perturbation theory is taken here to be rough where that passes 0.4.

| T (K) | All atoms | Pd | Fr |
| --- | --- | --- | --- |
| 100 | 0.202 | 0.185 | 0.322 |
| 300 | 0.331 | 0.309 | 0.448 |
| 600 | 0.433 | 0.417 | 0.523 |

#### Third-order force constants

Each atom of the primitive cell was moved by ±0.03 Å along each axis, together with each atom within 6.68 Å of it, in a supercell of 96 atoms. That took 18,000 supercells. From the force F on a third atom, Φ = −[F(+,+) − F(+,−) − F(−,+) + F(−,−)]/(4h²), where h is the step. The constants were kept for the 8,748 ordered sets of three atoms, the first in the primitive cell, that all lie within that range of one another. They should not depend on the order of the three, and averaging over the orders changed them by 0.34%. They should also sum to zero over any one atom, since moving the whole crystal costs nothing. The cut-off breaks that rule slightly, and restoring it changed them by 1.85%.

#### Widths

A mode decays into two others, or merges with one, at a rate given by the golden rule, and its width is that rate over 2π. The sum runs over a mesh of 432 wave vectors, of which 220 are distinct, with tetrahedra for the conservation of energy. Natural isotopes add a width that doesn't depend on temperature. Widths here are full widths in THz, and a lifetime is τ = 1/(2π × width). These are the optical modes at Γ. The rule fails for a mode that is wider than its frequency, and overstates the isotopes' width in a flat branch.

| Mode | THz | Width at 100 K | 300 K | 600 K | From isotopes | Lifetime at 300 K (ps) |
| --- | --- | --- | --- | --- | --- | --- |
| 4 | 0.49 | 0.4873 | overdamped | overdamped | 0.0000 | overdamped |
| 5 | 0.62 | 0.1481 | 0.4475 | overdamped | 0.0001 | 0.356 |
| 6 | 0.65 | 0.0861 | 0.2618 | 0.5244 | 0.0001 | 0.608 |
| 7 | 0.71 | 0.2073 | 0.6266 | overdamped | 0.0000 | 0.254 |
| 8 | 0.79 | 0.2317 | 0.6984 | overdamped | 0.0000 | 0.228 |
| 9 | 0.85 | 0.1046 | 0.3149 | 0.6301 | 0.0000 | 0.505 |
| 10 | 0.95 | 0.1632 | 0.4920 | overdamped | 0.0000 | 0.323 |
| 11 | 1.01 | 0.1952 | 0.5881 | overdamped | 0.0000 | 0.271 |
| 12 | 1.05 | 0.1776 | 0.5348 | overdamped | 0.0000 | 0.298 |
| 13 | 1.07 | 0.1295 | 0.3897 | 0.7795 | 0.0000 | 0.408 |
| 14 | 1.12 | 0.2411 | 0.7240 | overdamped | 0.0000 | 0.220 |
| 15 | 1.14 | 0.2614 | 0.7869 | overdamped | 0.0000 | 0.202 |
| 16 | 1.19 | 0.2842 | 0.8528 | overdamped | 0.0000 | 0.187 |
| 17 | 1.27 | 0.1215 | 0.3643 | 0.7285 | 0.0000 | 0.437 |
| 18 | 1.34 | 0.1649 | 0.4963 | 0.9929 | 0.0001 | 0.321 |
| 19 | 1.93 | 0.1163 | 0.3515 | 0.7036 | 0.0003 | 0.452 |
| 20 | 2.01 | 0.1011 | 0.3050 | 0.6105 | 0.0002 | 0.521 |
| 21 | 2.05 | 0.0806 | 0.2482 | 0.4978 | 0.0005 | 0.640 |
| 22 | 2.12 | 0.0560 | 0.1705 | 0.3416 | 0.0005 | 0.931 |
| 23 | 2.21 | 0.0840 | 0.2534 | 0.5073 | 0.0012 | 0.625 |
| 24 | 2.39 | 0.0878 | 0.2642 | 0.5287 | 0.0001 | 0.602 |
| 25 | 2.49 | 0.0791 | 0.2434 | 0.4883 | 0.0015 | 0.650 |
| 26 | 2.51 | 0.0563 | 0.1758 | 0.3534 | 0.0019 | 0.896 |
| 27 | 2.57 | 0.0565 | 0.1805 | 0.3638 | 0.0022 | 0.871 |
| 28 | 2.66 | 0.0850 | 0.2540 | 0.5079 | 0.0016 | 0.623 |
| 29 | 2.80 | 0.0610 | 0.1848 | 0.3699 | 0.0019 | 0.852 |
| 30 | 2.82 | 0.0780 | 0.2336 | 0.4672 | 0.0019 | 0.676 |
| 31 | 2.91 | 0.0582 | 0.1857 | 0.3742 | 0.0009 | 0.853 |
| 32 | 2.97 | 0.0643 | 0.1982 | 0.3977 | 0.0010 | 0.799 |
| 33 | 3.53 | 0.0683 | 0.2187 | 0.4407 | 0.0027 | 0.719 |
| 34 | 3.72 | 0.0469 | 0.1582 | 0.3206 | 0.0021 | 0.993 |
| 35 | 3.82 | 0.0413 | 0.1390 | 0.2815 | 0.0023 | 1.13 |
| 36 | 4.05 | 0.0596 | 0.1910 | 0.3849 | 0.0017 | 0.826 |
| 37 | 4.20 | 0.0678 | 0.2095 | 0.4206 | 0.0029 | 0.749 |
| 38 | 4.21 | 0.0585 | 0.1811 | 0.3638 | 0.0023 | 0.868 |
| 39 | 4.58 | 0.0479 | 0.1400 | 0.2793 | 0.0008 | 1.13 |
| 40 | 4.64 | 0.0589 | 0.1813 | 0.3639 | 0.0022 | 0.867 |
| 41 | 4.69 | 0.0555 | 0.1791 | 0.3612 | 0.0013 | 0.882 |
| 42 | 5.68 | 0.1492 | 0.4204 | 0.8356 | 0.0018 | 0.377 |
| 43 | 6.02 | 0.1439 | 0.3905 | 0.7731 | 0.0156 | 0.392 |
| 44 | 6.47 | 0.1055 | 0.2841 | 0.5618 | 0.0189 | 0.525 |
| 45 | 6.52 | 0.1030 | 0.2753 | 0.5439 | 0.0043 | 0.569 |
| 46 | 6.55 | 0.1123 | 0.2988 | 0.5901 | 0.0244 | 0.493 |
| 47 | 6.58 | 0.1161 | 0.3086 | 0.6094 | 0.0065 | 0.505 |
| 48 | 7.21 | 0.0705 | 0.1822 | 0.3585 | 0.0276 | 0.759 |

Over the whole mesh at 300 K, with the branches numbered by frequency and the means weighted by heat capacity:

| Branch | Mean THz | Heat capacity (kJ/(m³ K)) | Mean speed (km/s) | Mean width (THz) | Particle conductivity (mW/(m K)) |
| --- | --- | --- | --- | --- | --- |
| 1 | 0.33 | 22.5 | 0.812 | overdamped | 3.6 |
| 2 | 0.46 | 23.2 | 0.590 | overdamped | 2.1 |
| 3 | 0.56 | 23.2 | 0.430 | overdamped | 1.7 |
| 4 | 0.62 | 23.2 | 0.254 | 0.5627 | 0.3 |
| 5 | 0.67 | 23.2 | 0.269 | 0.5821 | 0.3 |
| 6 | 0.73 | 23.2 | 0.285 | 0.5754 | 0.3 |
| 7 | 0.79 | 23.2 | 0.293 | 0.6163 | 0.3 |
| 8 | 0.87 | 23.2 | 0.235 | 0.5760 | 0.2 |
| 9 | 0.93 | 23.2 | 0.300 | 0.6542 | 0.3 |
| 10 | 0.99 | 23.2 | 0.350 | 0.6029 | 0.3 |
| 11 | 1.05 | 23.2 | 0.367 | 0.5025 | 0.4 |
| 12 | 1.11 | 23.2 | 0.413 | 0.5008 | 0.6 |
| 13 | 1.19 | 23.2 | 0.414 | 0.5215 | 0.6 |
| 14 | 1.25 | 23.1 | 0.394 | 0.5428 | 0.4 |
| 15 | 1.34 | 23.1 | 0.469 | 0.5836 | 0.6 |
| 16 | 1.43 | 23.1 | 0.604 | 0.6366 | 0.9 |
| 17 | 1.51 | 23.1 | 0.577 | 0.6438 | 1.0 |
| 18 | 1.65 | 23.1 | 0.728 | 0.4884 | 2.6 |
| 19 | 1.82 | 23.1 | 0.494 | 0.3704 | 1.1 |
| 20 | 1.91 | 23.0 | 0.519 | 0.3230 | 1.3 |
| 21 | 2.01 | 23.0 | 0.568 | 0.3235 | 1.5 |
| 22 | 2.12 | 23.0 | 0.687 | 0.2888 | 2.6 |
| 23 | 2.24 | 23.0 | 0.672 | 0.2194 | 3.2 |
| 24 | 2.35 | 23.0 | 0.551 | 0.2156 | 2.2 |
| 25 | 2.46 | 22.9 | 0.451 | 0.2009 | 1.8 |
| 26 | 2.54 | 22.9 | 0.353 | 0.2107 | 1.1 |
| 27 | 2.60 | 22.9 | 0.285 | 0.1970 | 0.8 |
| 28 | 2.68 | 22.9 | 0.323 | 0.1969 | 1.0 |
| 29 | 2.77 | 22.8 | 0.495 | 0.2124 | 2.4 |
| 30 | 2.86 | 22.8 | 0.563 | 0.2170 | 2.7 |
| 31 | 3.08 | 22.8 | 0.973 | 0.2165 | 6.9 |
| 32 | 3.20 | 22.7 | 1.128 | 0.2023 | 9.4 |
| 33 | 3.46 | 22.6 | 1.147 | 0.2020 | 11.1 |
| 34 | 3.65 | 22.6 | 1.198 | 0.1925 | 12.1 |
| 35 | 3.84 | 22.5 | 1.373 | 0.1859 | 15.4 |
| 36 | 4.10 | 22.4 | 1.292 | 0.1822 | 15.4 |
| 37 | 4.24 | 22.3 | 1.410 | 0.1746 | 19.2 |
| 38 | 4.44 | 22.3 | 1.446 | 0.1802 | 17.6 |
| 39 | 4.64 | 22.2 | 1.397 | 0.1860 | 17.2 |
| 40 | 5.00 | 22.0 | 1.709 | 0.1753 | 25.7 |
| 41 | 5.30 | 21.9 | 1.646 | 0.2062 | 22.2 |
| 42 | 5.60 | 21.7 | 1.149 | 0.2626 | 11.7 |
| 43 | 5.88 | 21.6 | 0.950 | 0.2721 | 8.0 |
| 44 | 6.10 | 21.5 | 0.981 | 0.2670 | 6.2 |
| 45 | 6.28 | 21.4 | 0.628 | 0.2724 | 2.2 |
| 46 | 6.36 | 21.3 | 0.556 | 0.2995 | 1.5 |
| 47 | 6.54 | 21.2 | 0.626 | 0.3173 | 1.6 |
| 48 | 6.80 | 21.1 | 0.928 | 0.2405 | 5.0 |

The heat capacity comes to 1.09 MJ/(m³ K), and the last column to 0.246 W/(m K). The mean mode moves at 0.71 km/s. Weighted by the particle conductivity, the median speed is 1.80 km/s, the median lifetime 0.87 ps and the median mean free path 1.6 nm.

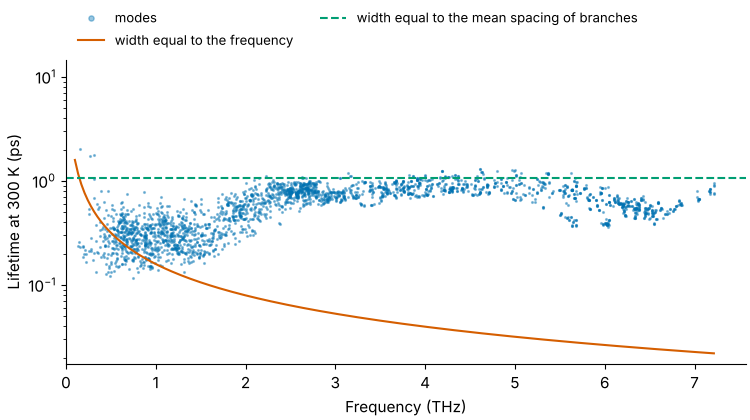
The lifetimes at 300 K of 2,500 modes of S33, picked at random from the mesh's distinct wave vectors. Modes below the dashed line overlap their neighbours, as do some above it where branches crowd. Below the solid line a mode would hardly oscillate, and 153 of those drawn lie there.

#### The conductivity

Conductivities are in W/(m K). x, y and z are the Cartesian axes in which the conventional cell's unit vectors are a = (−0.991, −0.006, −0.135), b = (−0.191, −0.243, −0.951), c = (−0.137, −0.990, 0.029).

| T (K) | xx | yy | zz | yz | xz | xy | Mean as particles | Mean between branches | Mean in total | Width ÷ frequency, capped at 100%, mean by heat capacity |
| --- | --- | --- | --- | --- | --- | --- | --- | --- | --- | --- |
| 50 | 0.907 | 0.755 | 0.227 | −0.017 | 0.081 | 0.040 | 0.518 | 0.112 | 0.629 | 7.7% |
| 100 | 1.037 | 0.864 | 0.182 | −0.026 | 0.110 | 0.036 | 0.543 | 0.152 | 0.694 | 12.1% |
| 150 | 0.868 | 0.752 | 0.157 | −0.024 | 0.092 | 0.030 | 0.435 | 0.157 | 0.592 | 16.4% |
| 200 | 0.726 | 0.650 | 0.142 | −0.020 | 0.075 | 0.025 | 0.350 | 0.156 | 0.506 | 20.6% |
| 300 | 0.547 | 0.517 | 0.124 | −0.016 | 0.054 | 0.019 | 0.246 | 0.150 | 0.396 | 28.2% |
| 400 | 0.444 | 0.438 | 0.114 | −0.014 | 0.042 | 0.014 | 0.189 | 0.143 | 0.332 | 34.4% |
| 500 | 0.378 | 0.385 | 0.106 | −0.012 | 0.035 | 0.011 | 0.152 | 0.137 | 0.290 | 39.1% |
| 600 | 0.333 | 0.347 | 0.100 | −0.011 | 0.030 | 0.009 | 0.128 | 0.132 | 0.260 | 42.7% |
| 750 | 0.285 | 0.306 | 0.093 | −0.009 | 0.025 | 0.006 | 0.103 | 0.125 | 0.228 | 46.8% |
| 900 | 0.253 | 0.276 | 0.088 | −0.009 | 0.021 | 0.004 | 0.086 | 0.120 | 0.205 | 50.0% |

At 300 K the principal values are 0.117, 0.512 and 0.560, and the terms between branches give 38% of the mean. From 300 to 600 K the mean goes as T to the power −0.61, where particles with a classical heat capacity would give −1. The value at 50 K hangs on few modes, and is the least sure.

With the heat capacity C, the mean conductivity gives the diffusivity κ/C, which sets how fast a change of temperature spreads, and the effusivity √(κC), which sets how much heat a surface takes up.

| T (K) | κ (W/(m K)) | C (MJ/(m³ K)) | Diffusivity (mm²/s) | Effusivity (W √s/(m² K)) |
| --- | --- | --- | --- | --- |
| 100 | 0.694 | 0.927 | 0.749 | 800 |
| 300 | 0.396 | 1.09 | 0.364 | 660 |
| 600 | 0.260 | 1.11 | 0.235 | 540 |

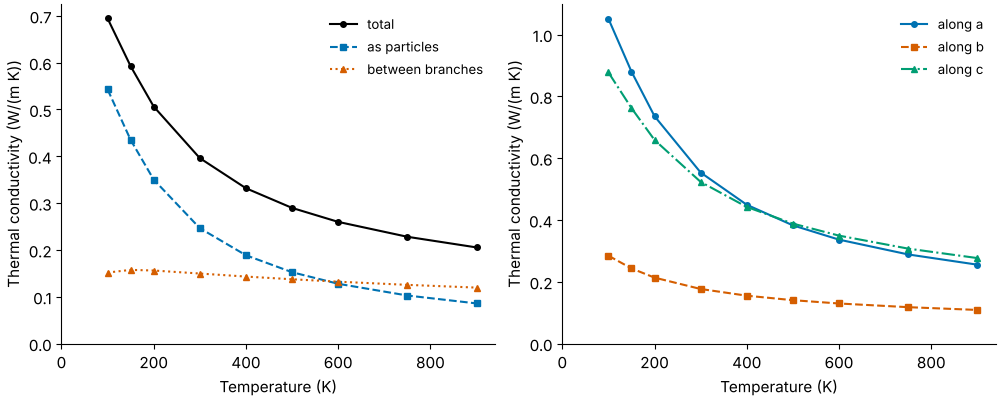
The lattice's thermal conductivity of S33, from the first run (on a mesh, with Lorentzian lines), as the mean over directions with its two parts (left), and in total along the conventional cell's axes (right).

#### Which phonons carry it

| Frequency (THz) | Particle conductivity at 300 K (mW/(m K)) |
| --- | --- |
| 0.00 to 0.36 | 4.2 |
| 0.36 to 0.72 | 4.0 |
| 0.72 to 1.08 | 1.8 |
| 1.08 to 1.44 | 3.1 |
| 1.44 to 1.80 | 4.1 |
| 1.80 to 2.17 | 6.2 |
| 2.17 to 2.53 | 7.1 |
| 2.53 to 2.89 | 6.9 |
| 2.89 to 3.25 | 12.1 |
| 3.25 to 3.61 | 22.4 |
| 3.61 to 3.97 | 25.8 |
| 3.97 to 4.33 | 26.7 |
| 4.33 to 4.69 | 27.6 |
| 4.69 to 5.05 | 31.3 |
| 5.05 to 5.41 | 25.8 |
| 5.41 to 5.77 | 16.3 |
| 5.77 to 6.13 | 9.4 |
| 6.13 to 6.50 | 6.5 |
| 6.50 to 6.86 | 3.9 |
| 6.86 to 7.22 | 1.4 |

| Mean free path up to (nm) | Share of the particle conductivity |
| --- | --- |
| 0.12 | 0.8% |
| 0.24 | 3.1% |
| 0.48 | 9.6% |
| 0.96 | 23.8% |
| 1.9 | 63.8% |
| 3.9 | 99.2% |
| 7.7 | 99.7% |

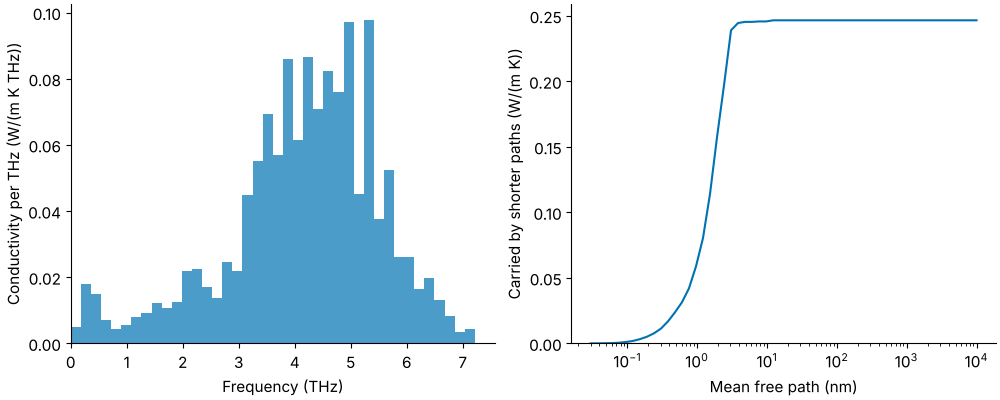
Which phonons of S33 carry the particle part of the conductivity at 300 K, by frequency (left) and accumulated over mean free path (right). Half of it comes from under 4.3 THz, and half from paths shorter than 1.6 nm.

Walls a distance L apart add a rate of about v/L to each mode. This is the mean conductivity with them, taking the terms between branches as unchanged, beside that of an isotopically pure crystal.

| T (K) | Large crystal | L = 10 nm | L = 30 nm | L = 100 nm | L = 1,000 nm | No isotopes |
| --- | --- | --- | --- | --- | --- | --- |
| 100 | 0.694 | 0.530 | 0.622 | 0.670 | 0.692 | 0.712 |
| 300 | 0.396 | 0.362 | 0.383 | 0.392 | 0.396 | 0.399 |
| 600 | 0.260 | 0.250 | 0.256 | 0.259 | 0.260 | 0.261 |

#### Convergence

At 300 K, as means over directions in W/(m K):

| Run | Wave vectors | Range of the constants (Å) | As particles | Between branches | Total |
| --- | --- | --- | --- | --- | --- |
| Main | 432 | 6.68 | 0.246 | 0.150 | 0.396 |
| Coarser mesh | 180 | 6.68 | 0.252 | 0.143 | 0.395 |
| Coarser mesh and shorter range | 180 | 5.45 | 0.265 | 0.144 | 0.409 |

The potential was tested against r²SCAN+rVV10 in a cell of 16 atoms of S33, at rest and with every atom moved at random by about 0.06 Å along each axis, one way and then the opposite way. The part of the forces that changes sign is harmonic, and the part that keeps its sign is anharmonic.

| Part | DFT's rms force (eV/Å) | The potential's over DFT's, by least squares | Rms miss |
| --- | --- | --- | --- |
| Harmonic | 0.3632 | 1.02 | 12% |
| Anharmonic | 0.0597 | 0.99 | 24% |

The runs' differences give an error bar on the mean at 300 K. Where the finer mesh gives more, what a mesh misses is taken to go as its spacing. The particle part goes as the harmonic constants to the power 3.5, over the square of the cubic ones, and the coherence roughly as the root of the harmonic ones. Scaling each set to match DFT's forces gives the last two rows.

| Source | Arithmetic | Change (W/(m K)) |
| --- | --- | --- |
| Mesh, carried on to an endless one | (0.396 − 0.395)/(∛(432/180) − 1) | 0.003 |
| Range of the constants | 0.409 − 0.395 | 0.014 |
| The potential against DFT, in the particle part | 0.246 × (0.99²/1.02^3.5 − 1) | −0.021 |
| The potential against DFT, in the coherence | 0.150 × (1/√1.02 − 1) | −0.001 |

The root of the sum of their squares is 0.025 W/(m K).

A finite mesh misses the longest sound waves, and relaxation times treat collisions that keep the crystal momentum as if they resisted the flow. Both tend to make the value too low, and leaving out four-phonon scattering and defects makes it too high.

### The polymorph's values

At 300 K the mean is 0.40 ± 0.03 W/(m K). That bar is the mean's alone, and covers the mesh and the range of the third-order constants, and the potential's difference from DFT. It doesn't cover the harmonic supercell's size, four-phonon scattering, the shift of frequencies with temperature or defects, which may matter more.

At 300 K S33 conducts 0.553, 0.177 and 0.523 W/(m K) along its conventional axes a, b and c. Half of its particle part comes from mean free paths under 1.6 nm, and grains of 30 nm would bring the mean down to 0.383 W/(m K).

In S33 the modes' widths at 300 K average 28% of their frequencies, counting none as over 100%, and modes wider than their frequency hold 6.8% of the heat capacity. The theory takes the widths to be small, so the value is far rougher than its bar. This is the lattice's part alone. If it is a metal, as in the DFT that relaxed it, the electrons carry heat too and scatter the phonons, and both are left out. For these phonons DFT's structure of S33 was relaxed afresh in PET-MAD, which changed it by 5.3% in volume and up to 0.47 Å in an atom's place. The phonons are those of the result, which can differ from the search's structure too. With the force constants interpolated between the supercell's own wave vectors, S33 has imaginary modes down to 0.05i THz, which are left out of any sum that meets them. They may be artefacts of that interpolation. In S33 43% of the rms force at 600 K isn't harmonic, so its values at that temperature and above are rough. For Fr in S33 45% of the rms force isn't harmonic at 300 K, so that element's motion is rough from there. The values are for a perfect crystal, and assume that the phase survives at each temperature.



## Local structure and the atoms' vibrations of polymorph S33

The potential here is PET-MAD (pet-mad-s v1.6.0), an open one that learned r²SCAN and covers these elements. It has no spin–orbit coupling, and no bar covers that. Fr is given a mass of 223.02, and the heat and damage of radioactive decay are left out.

Total scattering and X-ray absorption fine structure see distances between atoms, blurred by vibration. Neighbours tend to move together, so the blur is less than their separate motions would give. For two atoms joined by the unit vector d, the mean square relative displacement is σ² = d·U₁·d + d·U₂·d − 2⟨(d·u₁)(d·u₂)⟩, where U is an atom's own mean square displacement and the last term is summed over all the phonons with their phases.

### Polymorph S33

The phonons are PET-MAD's, from a supercell of 160 atoms and a mesh of 16×8×8 wave vectors. Distances are those of its static structure, with no thermal expansion.

#### Near contacts

Each row is a set of contacts that symmetry makes equal, in the first shell of its two elements. Two elements are listed if their shortest distance is within 1.25 times the larger of their nearest-neighbour distances. A shell ends at the widest gap in their distances that begins within 1.35 times the shortest. σ² is in Å². The last column is the share of the two atoms' separate motion at 300 K that their moving together removes.

| Pair | Length (Å) | In the primitive cell | σ² at 20 K | σ² at 100 K | σ² at 200 K | σ² at 300 K | σ² at 450 K | σ² at 600 K | Correlation |
| --- | --- | --- | --- | --- | --- | --- | --- | --- | --- |
| Pd–Pd | 2.620 | 1 | 0.0017 | 0.0021 | 0.0032 | 0.0045 | 0.0066 | 0.0087 | 70% |
| Pd–Pd | 2.621 | 1 | 0.0017 | 0.0021 | 0.0032 | 0.0045 | 0.0066 | 0.0087 | 70% |
| Pd–Pd | 2.638 | 1 | 0.0019 | 0.0024 | 0.0039 | 0.0055 | 0.0080 | 0.0106 | 76% |
| Pd–Pd | 2.642 | 1 | 0.0019 | 0.0024 | 0.0038 | 0.0054 | 0.0079 | 0.0105 | 74% |
| Pd–Pd | 2.644 | 1 | 0.0019 | 0.0025 | 0.0039 | 0.0056 | 0.0081 | 0.0108 | 75% |
| Pd–Pd | 2.647 | 1 | 0.0019 | 0.0024 | 0.0039 | 0.0055 | 0.0080 | 0.0106 | 75% |
| Pd–Pd | 2.653 | 1 | 0.0018 | 0.0024 | 0.0037 | 0.0053 | 0.0078 | 0.0103 | 73% |
| Pd–Pd | 2.659 | 1 | 0.0019 | 0.0024 | 0.0039 | 0.0055 | 0.0080 | 0.0106 | 72% |
| Pd–Pd | 2.659 | 1 | 0.0019 | 0.0024 | 0.0039 | 0.0055 | 0.0080 | 0.0106 | 73% |
| Pd–Pd | 2.661 | 1 | 0.0019 | 0.0024 | 0.0039 | 0.0055 | 0.0080 | 0.0106 | 72% |
| Pd–Pd | 2.666 | 1 | 0.0019 | 0.0025 | 0.0041 | 0.0058 | 0.0085 | 0.0112 | 72% |
| Pd–Pd | 2.670 | 1 | 0.0019 | 0.0025 | 0.0040 | 0.0057 | 0.0084 | 0.0111 | 68% |
| Pd–Pd | 2.670 | 1 | 0.0019 | 0.0026 | 0.0042 | 0.0059 | 0.0087 | 0.0115 | 72% |
| Pd–Pd | 2.670 | 1 | 0.0019 | 0.0026 | 0.0041 | 0.0059 | 0.0086 | 0.0114 | 71% |
| Pd–Pd | 2.673 | 1 | 0.0019 | 0.0025 | 0.0040 | 0.0057 | 0.0083 | 0.0110 | 66% |
| Pd–Pd | 2.673 | 1 | 0.0019 | 0.0026 | 0.0041 | 0.0059 | 0.0086 | 0.0113 | 66% |
| Pd–Pd | 2.674 | 1 | 0.0019 | 0.0025 | 0.0041 | 0.0058 | 0.0085 | 0.0112 | 68% |
| Pd–Pd | 2.675 | 1 | 0.0020 | 0.0026 | 0.0043 | 0.0061 | 0.0090 | 0.0118 | 70% |
| Pd–Pd | 2.676 | 1 | 0.0019 | 0.0026 | 0.0041 | 0.0059 | 0.0086 | 0.0114 | 68% |
| Pd–Pd | 2.678 | 1 | 0.0019 | 0.0026 | 0.0042 | 0.0059 | 0.0087 | 0.0115 | 65% |
| Pd–Pd | 2.678 | 1 | 0.0019 | 0.0026 | 0.0041 | 0.0059 | 0.0086 | 0.0114 | 67% |
| Pd–Pd | 2.678 | 1 | 0.0019 | 0.0025 | 0.0040 | 0.0058 | 0.0084 | 0.0112 | 65% |
| Pd–Pd | 2.685 | 1 | 0.0019 | 0.0025 | 0.0040 | 0.0057 | 0.0083 | 0.0110 | 64% |
| Pd–Pd | 2.685 | 1 | 0.0019 | 0.0025 | 0.0040 | 0.0057 | 0.0083 | 0.0110 | 65% |
| Pd–Pd | 2.697 | 1 | 0.0020 | 0.0028 | 0.0045 | 0.0064 | 0.0095 | 0.0125 | 69% |
| Pd–Pd | 2.701 | 1 | 0.0020 | 0.0028 | 0.0046 | 0.0066 | 0.0097 | 0.0128 | 68% |
| Pd–Pd | 2.741 | 1 | 0.0024 | 0.0036 | 0.0062 | 0.0089 | 0.0132 | 0.0175 | 65% |
| Pd–Pd | 2.742 | 1 | 0.0023 | 0.0035 | 0.0060 | 0.0088 | 0.0129 | 0.0172 | 64% |
| Pd–Pd | 2.743 | 1 | 0.0023 | 0.0035 | 0.0060 | 0.0087 | 0.0128 | 0.0170 | 65% |
| Pd–Pd | 2.748 | 1 | 0.0023 | 0.0035 | 0.0060 | 0.0088 | 0.0129 | 0.0172 | 64% |
| Fr–Pd | 3.250 | 1 | 0.0027 | 0.0053 | 0.0098 | 0.0145 | 0.0216 | 0.0287 | 74% |
| Fr–Pd | 3.251 | 1 | 0.0028 | 0.0053 | 0.0098 | 0.0145 | 0.0216 | 0.0287 | 73% |
| Fr–Pd | 3.269 | 1 | 0.0028 | 0.0054 | 0.0101 | 0.0149 | 0.0221 | 0.0294 | 74% |
| Fr–Pd | 3.276 | 1 | 0.0027 | 0.0051 | 0.0093 | 0.0138 | 0.0205 | 0.0273 | 74% |
| Fr–Pd | 3.370 | 1 | 0.0032 | 0.0072 | 0.0137 | 0.0203 | 0.0303 | 0.0403 | 70% |
| Fr–Pd | 3.378 | 1 | 0.0031 | 0.0071 | 0.0135 | 0.0200 | 0.0298 | 0.0397 | 70% |
| Fr–Pd | 3.382 | 1 | 0.0031 | 0.0070 | 0.0132 | 0.0195 | 0.0291 | 0.0387 | 70% |
| Fr–Pd | 3.394 | 1 | 0.0031 | 0.0070 | 0.0132 | 0.0196 | 0.0293 | 0.0390 | 69% |
| Fr–Pd | 3.427 | 1 | 0.0039 | 0.0110 | 0.0211 | 0.0314 | 0.0470 | 0.0626 | 59% |
| Fr–Pd | 3.435 | 1 | 0.0036 | 0.0097 | 0.0186 | 0.0276 | 0.0413 | 0.0550 | 61% |
| Fr–Pd | 3.438 | 1 | 0.0038 | 0.0108 | 0.0207 | 0.0309 | 0.0462 | 0.0615 | 57% |
| Fr–Pd | 3.454 | 1 | 0.0037 | 0.0103 | 0.0197 | 0.0294 | 0.0439 | 0.0585 | 60% |
| Fr–Pd | 3.521 | 1 | 0.0037 | 0.0098 | 0.0189 | 0.0281 | 0.0420 | 0.0559 | 46% |
| Fr–Pd | 3.548 | 1 | 0.0038 | 0.0107 | 0.0206 | 0.0307 | 0.0458 | 0.0610 | 48% |
| Fr–Pd | 3.550 | 1 | 0.0037 | 0.0101 | 0.0194 | 0.0288 | 0.0431 | 0.0573 | 45% |
| Fr–Pd | 3.557 | 1 | 0.0049 | 0.0155 | 0.0301 | 0.0450 | 0.0673 | 0.0897 | 46% |
| Fr–Pd | 3.572 | 1 | 0.0040 | 0.0117 | 0.0225 | 0.0335 | 0.0501 | 0.0668 | 46% |
| Fr–Pd | 3.575 | 1 | 0.0051 | 0.0164 | 0.0321 | 0.0479 | 0.0716 | 0.0954 | 45% |
| Fr–Pd | 3.579 | 1 | 0.0048 | 0.0149 | 0.0289 | 0.0431 | 0.0645 | 0.0860 | 47% |
| Fr–Pd | 3.592 | 1 | 0.0055 | 0.0183 | 0.0357 | 0.0533 | 0.0799 | 0.1064 | 43% |
| Fr–Pd | 3.629 | 1 | 0.0046 | 0.0143 | 0.0277 | 0.0413 | 0.0618 | 0.0824 | 41% |
| Fr–Pd | 3.631 | 1 | 0.0044 | 0.0129 | 0.0250 | 0.0373 | 0.0558 | 0.0743 | 36% |
| Fr–Pd | 3.631 | 1 | 0.0051 | 0.0164 | 0.0319 | 0.0477 | 0.0714 | 0.0951 | 46% |
| Fr–Pd | 3.634 | 1 | 0.0042 | 0.0123 | 0.0237 | 0.0353 | 0.0528 | 0.0703 | 35% |
| Fr–Pd | 3.641 | 1 | 0.0043 | 0.0128 | 0.0249 | 0.0371 | 0.0554 | 0.0738 | 38% |
| Fr–Pd | 3.641 | 1 | 0.0053 | 0.0169 | 0.0330 | 0.0493 | 0.0738 | 0.0984 | 45% |
| Fr–Pd | 3.654 | 1 | 0.0056 | 0.0188 | 0.0369 | 0.0551 | 0.0825 | 0.1099 | 44% |
| Fr–Pd | 3.684 | 1 | 0.0059 | 0.0202 | 0.0396 | 0.0592 | 0.0886 | 0.1180 | 36% |
| Fr–Pd | 3.882 | 1 | 0.0055 | 0.0186 | 0.0363 | 0.0542 | 0.0812 | 0.1082 | 21% |
| Fr–Pd | 3.888 | 1 | 0.0048 | 0.0153 | 0.0298 | 0.0444 | 0.0665 | 0.0885 | 22% |
| Fr–Pd | 3.890 | 1 | 0.0052 | 0.0172 | 0.0336 | 0.0502 | 0.0752 | 0.1001 | 27% |
| Fr–Pd | 3.935 | 1 | 0.0054 | 0.0180 | 0.0352 | 0.0526 | 0.0788 | 0.1050 | 25% |

Where a shell is narrow, a measurement sees its thermal σ² and the static variance of its lengths added together. By kind, and split at any gap of over 0.2 Å, these are:

| Pair | Contacts in the primitive cell | Mean length (Å) | Static variance (Å²) | Thermal σ² at 20 K (Å²) | At 300 K | Range of lengths (Å) | Range of σ² at 300 K |
| --- | --- | --- | --- | --- | --- | --- | --- |
| Pd–Pd | 30 | 2.676 | 0.0011 | 0.0020 | 0.0061 | 2.620 to 2.748 | 0.0045 to 0.0089 |
| Fr–Pd | 32 | 3.549 | 0.0332 | 0.0042 | 0.0353 | 3.250 to 3.935 | 0.0138 to 0.0592 |

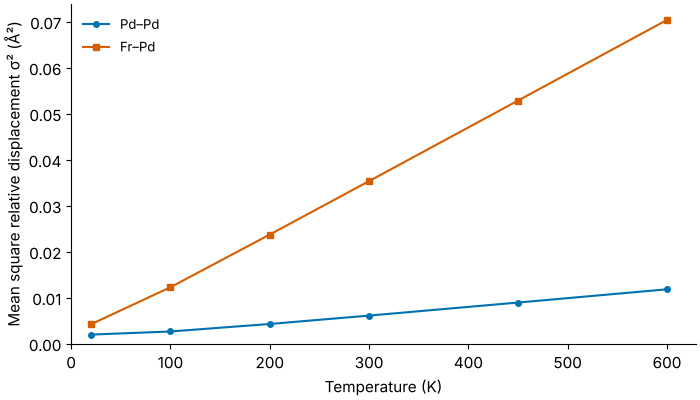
The mean σ² of each kind of near contact in S33. A stiff bond has a small value that rises slowly.

#### Pair distribution

Every pair within 13.5 Å adds a Gaussian of variance σ² at its distance. With ρᵢⱼ(r) the pairs of two elements per Å and per atom, each counted from both of its atoms, ρ the atoms per Å³ and w an element's weight, G(r) = Σ wᵢ·wⱼ·ρᵢⱼ(r)/(⟨w⟩²·r) − 4πr·ρ. Here ρ = 1/37.156. For X-rays w is taken as the atomic number. At 300 K, in 1/Å²:

| r (Å) | X-rays |
| --- | --- |
| 1.20 | −0.41 |
| 1.30 | −0.44 |
| 1.40 | −0.47 |
| 1.50 | −0.51 |
| 1.60 | −0.54 |
| 1.70 | −0.57 |
| 1.80 | −0.61 |
| 1.90 | −0.64 |
| 2.00 | −0.68 |
| 2.10 | −0.71 |
| 2.20 | −0.74 |
| 2.30 | −0.78 |
| 2.40 | −0.80 |
| 2.50 | −0.44 |
| 2.60 | 1.83 |
| 2.70 | 2.59 |
| 2.80 | 0.16 |
| 2.90 | −0.82 |
| 3.00 | −0.90 |
| 3.10 | −0.62 |
| 3.20 | −0.05 |
| 3.30 | 0.48 |
| 3.40 | 0.70 |
| 3.50 | 0.64 |
| 3.60 | 0.40 |
| 3.70 | 0.08 |
| 3.80 | −0.24 |
| 3.90 | −0.45 |
| 4.00 | −0.51 |
| 4.10 | −0.42 |
| 4.20 | −0.24 |
| 4.30 | 0.01 |
| 4.40 | 0.43 |
| 4.50 | 1.11 |
| 4.60 | 1.51 |
| 4.70 | 1.07 |
| 4.80 | 0.47 |
| 4.90 | 0.18 |
| 5.00 | 0.02 |
| 5.10 | 0.24 |
| 5.20 | 0.80 |
| 5.30 | 0.78 |
| 5.40 | 0.13 |
| 5.50 | −0.33 |
| 5.60 | −0.47 |
| 5.70 | −0.56 |
| 5.80 | −0.68 |
| 5.90 | −0.76 |
| 6.00 | −0.73 |
| 6.10 | −0.60 |
| 6.20 | −0.48 |
| 6.30 | −0.52 |
| 6.40 | −0.68 |
| 6.50 | −0.83 |
| 6.60 | −0.87 |
| 6.70 | −0.66 |
| 6.80 | 0.01 |
| 6.90 | 0.93 |
| 7.00 | 1.28 |
| 7.10 | 0.71 |
| 7.20 | 0.02 |
| 7.30 | −0.24 |
| 7.40 | −0.24 |
| 7.50 | −0.19 |
| 7.60 | −0.09 |
| 7.70 | 0.17 |
| 7.80 | 0.58 |
| 7.90 | 0.72 |
| 8.00 | 0.40 |

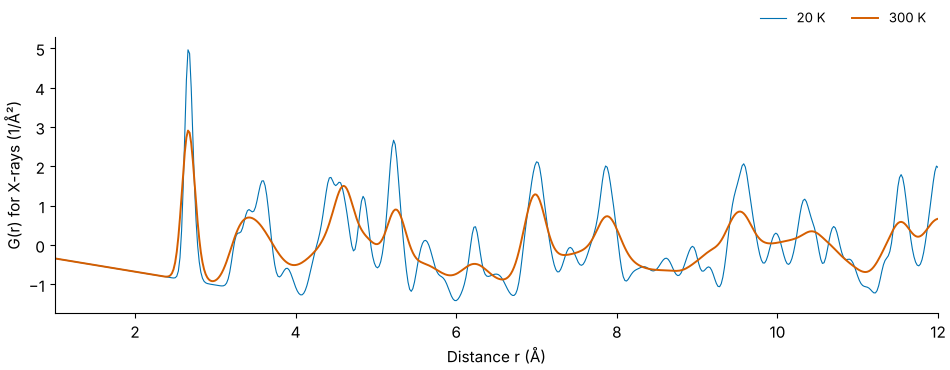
The reduced pair distribution function of S33 at 20 and 300 K, weighted for X-rays. The peaks' widths come from harmonic vibration alone, with no instrument's blur.

#### Kinetic energies and isotopes

An atom's kinetic energy K is half of its share of every mode's energy, and its mean force constant is its mass times its mean square angular frequency. K exceeds the classical 3kT/2 by an amount that, when hot, goes as the force constant over the mass, so among one element's sites the stiffest draws the heavy isotopes most. Modes too soft to count elsewhere are given their classical energy here. For a nominal isotope one unit heavier than the element's mean mass m, whether or not it has one, ln β = (K/kT − 3/2)/(m + 1), to first order in the mass. For the first site below at 300 K that is (40.075/25.852 − 1.5)/(106.42 + 1) = 0.47×10⁻³. Between two phases at equilibrium the difference of their 1000 ln β is the vibrational part of the fractionation, per thousand. In the heaviest elements the nucleus's size matters more.

| Element | Atoms | Nearest neighbour (Å) | K at 20 K (meV) | K at 300 K | K at 600 K | Force constant (N/m) | 1000 ln β at 300 K | At 600 K |
| --- | --- | --- | --- | --- | --- | --- | --- | --- |
| Pd | 1 | 2.644 | 11.362 | 40.075 | 78.210 | 111 | 0.47 | 0.12 |
| Pd | 1 | 2.642 | 11.442 | 40.097 | 78.221 | 113 | 0.48 | 0.12 |
| Pd | 1 | 2.638 | 11.360 | 40.078 | 78.212 | 111 | 0.47 | 0.12 |
| Pd | 1 | 2.647 | 11.409 | 40.080 | 78.212 | 111 | 0.47 | 0.12 |
| Pd | 1 | 2.620 | 11.717 | 40.276 | 78.313 | 128 | 0.54 | 0.14 |
| Pd | 1 | 2.620 | 11.736 | 40.280 | 78.315 | 128 | 0.54 | 0.14 |
| Pd | 1 | 2.644 | 11.793 | 40.194 | 78.270 | 121 | 0.51 | 0.13 |
| Pd | 1 | 2.647 | 11.822 | 40.206 | 78.276 | 122 | 0.51 | 0.13 |
| Pd | 1 | 2.642 | 11.814 | 40.205 | 78.276 | 122 | 0.51 | 0.13 |
| Pd | 1 | 2.638 | 11.843 | 40.207 | 78.277 | 122 | 0.51 | 0.13 |
| Fr | 1 | 3.251 | 4.517 | 38.949 | 77.642 | 30 | 0.03 | 0.01 |
| Fr | 1 | 3.370 | 4.601 | 38.959 | 77.646 | 32 | 0.03 | 0.01 |
| Fr | 1 | 3.250 | 4.615 | 38.959 | 77.647 | 32 | 0.03 | 0.01 |
| Fr | 1 | 3.382 | 4.535 | 38.954 | 77.644 | 31 | 0.03 | 0.01 |
| Fr | 1 | 3.276 | 4.576 | 38.956 | 77.645 | 32 | 0.03 | 0.01 |
| Fr | 1 | 3.269 | 4.541 | 38.952 | 77.643 | 31 | 0.03 | 0.01 |

### Limits

As a test, six supercells were drawn from the harmonic phonons' own distribution of displacements, with zero-point motion. This is the rms force that the harmonic constants miss in them, as a share of the whole, at the first of 100, 300 and 600 K where it passes 40%. A large share need not shift an element's mean frequency much.

| T (K) | All atoms of S33 | Pd | Fr |
| --- | --- | --- | --- |
| 300 | 33% | 31% | 45% |
| 600 | 43% | 42% | 52% |

The motion is harmonic, so the peaks are symmetric. These values have no error bar of their own. For these phonons DFT's structure of S33 was relaxed afresh in PET-MAD, which changed it by 5.3% in volume and up to 0.47 Å in an atom's place. The phonons are those of the result, which can differ from the search's structure too. With the force constants interpolated between the supercell's own wave vectors, S33 has imaginary modes down to 0.05i THz, which are left out of any sum that meets them. They may be artefacts of that interpolation. In S33 43% of the rms force at 600 K isn't harmonic, so its values at that temperature and above are rough. For Fr in S33 45% of the rms force isn't harmonic at 300 K, so that element's motion is rough from there. No neutron scattering length is tabulated for Fr in pymatgen, so no G(r) is given for neutrons.

## Optical properties of Fr3Pd5 in polymorph S33

It is one ordered structure, in space group P1.

#### Set-up

The cell has 16 atoms, and these vectors in Å, which fix the axes x, y and z and all fractional coordinates: a₁ = (5.2118, 0.0001, 0.3418); a₂ = (1.5179, 11.4326, -0.2396); a₃ = (1.4029, 2.7590, 9.4833). The ground state is that of r²SCAN+rVV10 in VASP, at 600 eV on a 7×3×4 mesh, with 234 valence electrons.

```
       N       E                     dE             d eps       ncg     rms          rms(c)
DAV:   1    -0.582004200259E+03   -0.58200E+03   -0.44200E+00 15952   0.179E+01    0.353E+00
DAV:   2    -0.582109168028E+03   -0.10497E+00   -0.34294E+00 19448   0.200E+01    0.441E+00
DAV:   3    -0.581854807817E+03    0.25436E+00   -0.13255E+00 18760   0.113E+01    0.187E+00
DAV:   4    -0.581867030328E+03   -0.12223E-01   -0.22765E-01 20196   0.358E+00    0.159E+00
DAV:   5    -0.581864143566E+03    0.28868E-02   -0.38108E-02 16600   0.219E+00    0.100E+00
DAV:   6    -0.581864773937E+03   -0.63037E-03   -0.24457E-02 19536   0.155E+00    0.389E-01
DAV:   7    -0.581863380541E+03    0.13934E-02   -0.20836E-02 18680   0.174E+00    0.237E-01
DAV:   8    -0.581862941055E+03    0.43949E-03   -0.49352E-03 18920   0.750E-01    0.130E-01
DAV:   9    -0.581863036051E+03   -0.94996E-04   -0.11431E-03 19552   0.257E-01    0.977E-02
DAV:  10    -0.581863058902E+03   -0.22851E-04   -0.19302E-04 19376   0.107E-01    0.618E-02
DAV:  11    -0.581863091358E+03   -0.32457E-04   -0.10741E-04 17424   0.127E-01    0.277E-02
DAV:  12    -0.581863090696E+03    0.66225E-06   -0.56225E-05 13800   0.102E-01    0.116E-02
DAV:  13    -0.581863087749E+03    0.29476E-05   -0.73665E-06  6872   0.321E-02
   1 F= -.58186309E+03 E0= -.58184135E+03  d E =-.434661E-01
```

Its density was then held while many empty bands were found on other meshes. ε₂ is the sum of the squared dipoles of all the vertical transitions at each energy, broadened by Gaussians of 0.2 eV, and ε₁ follows from it by the Kramers–Kronig relation. This treats electrons and holes as independent, so it has no excitons, no local fields and no transitions that need a phonon. These are the optical run's main settings.

```
ENCUT = 600
NBANDS = 284
ISMEAR = 0
SIGMA = 0.2
METAGGA = R2SCAN
LUSE_VDW = True
BPARAM = 11.95
CPARAM = 0.0093
ICHARG = 11
LOPTICS = True
OMEGAMAX = 120
NEDOS = 12001
CSHIFT = 0.01
```

#### Convergence

Bands cross the Fermi level, so there is no gap, and the free electrons screen light with a plasma energy ωp, which their velocities at the Fermi level set. The run has no spin. Magnetic order or a larger cell, which it doesn't allow, could open a gap. A run is complete up to its top band's lowest level, measured from the Fermi level, and VASP rounds the number of bands up to suit its processors.

On the 6×3×3 mesh VASP gives this tensor of ωp², in eV²:

```
 plasma frequency squared (from intraband transitions)
      27.891      -2.242       1.929
      -2.242      15.309      -0.360
       1.929      -0.360       2.059
```

On the 6×3×4 mesh VASP gives this tensor of ωp², in eV²:

```
 plasma frequency squared (from intraband transitions)
      27.138      -2.504       1.738
      -2.504      14.815      -0.740
       1.738      -0.740       2.432
```

On the 7×3×4 mesh VASP gives this tensor of ωp², in eV²:

```
 plasma frequency squared (from intraband transitions)
      13.237      -0.112       0.986
      -0.112      15.296      -0.425
       0.986      -0.425       2.786
```

| Mesh | Distinct points | Bands | Complete to (eV) | ωp² along x (eV²) | Along y | Along z |
| --- | --- | --- | --- | --- | --- | --- |
| 6×3×3 | 28 | 288 | 20.2 | 27.89 | 15.31 | 2.06 |
| 6×3×4 | 38 | 288 | 20.2 | 27.14 | 14.81 | 2.43 |
| 7×3×4 | 43 | 288 | 20.15 | 13.24 | 15.30 | 2.79 |

A metal's sums are rough, so the meshes are averaged. The free electrons add −ωp² / (ω (ω + iγ)) to the tensor, with an assumed damping γ of 0.1 eV. VASP's mean ωp² is 13.440 eV², whose root is 3.67 eV. That is rough, and its filling is smeared by 0.2 eV. The calculation of the carriers, which interpolates the bands to a far denser mesh, gave principal plasma energies of 1.232, 3.339 and 3.550 eV. Those are used from here on, along their own axes: 1.232 eV along (-0.07, 0.02, 1.00), 3.339 eV along (-0.37, 0.93, -0.05) and 3.550 eV along (0.93, 0.37, 0.05).

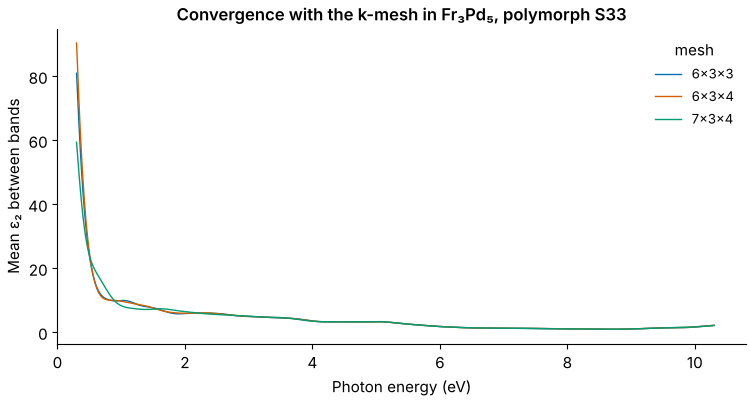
The mean ε₂ of transitions between bands on each k-mesh, as calculated, with no shift and no further smoothing.

#### The spectrum

 These are rows of VASP's imaginary part, every 0.1 eV and then every 0.5, on the 7×3×4 mesh, which has only the transitions between bands.

```
  frequency dependent IMAGINARY DIELECTRIC FUNCTION (independent particle, no local field effects) density-density
     E(ev)      X         Y         Z
    0.100000   71.978466   96.668602   25.200965
    0.200000   86.974210  121.259287   32.938209
    0.300000   62.223124   90.393726   25.543185
    0.400000   38.267422   54.217034   16.297204
    0.500000   26.133353   34.158230   11.992976
    0.600000   19.947801   26.125472   10.987042
    0.700000   15.735063   21.023019   10.216481
    0.800000   12.407342   16.117718    8.619133
    0.900000    9.935100   12.761191    6.616337
    1.000000    8.748912   11.094836    5.053785
    1.100000    8.623651   10.238248    4.240051
    1.200000    8.759412    9.607454    3.898433
    1.300000    8.773232    9.085567    3.772727
    1.400000    8.834860    8.803678    3.778311
    1.500000    9.143346    8.683986    3.867494
    1.600000    9.633013    8.380016    4.017791
    1.700000    9.805302    7.762061    4.252293
    1.800000    9.270673    7.157333    4.583152
    1.900000    8.347383    6.844830    4.942250
    2.000000    7.477336    6.690991    5.264756
    2.100000    6.749885    6.417871    5.593340
    2.200000    6.218286    5.900969    5.952845
    2.300000    5.928879    5.280776    6.273840
    2.400000    5.728470    4.818374    6.496832
    2.500000    5.466318    4.610767    6.598005
    2.600000    5.180004    4.547147    6.608071
    2.700000    4.948835    4.492433    6.598842
    2.800000    4.762148    4.403113    6.617958
    2.900000    4.541237    4.267152    6.692063
    3.000000    4.240818    4.061026    6.822247
    3.100000    3.920931    3.797973    6.957435
    3.200000    3.678212    3.553945    7.036797
    3.300000    3.576911    3.412405    7.045127
    3.400000    3.635302    3.385389    6.940948
    3.500000    3.761839    3.414976    6.654386
    3.600000    3.791418    3.420659    6.224699
    3.700000    3.674343    3.337285    5.739179
    3.800000    3.483732    3.166604    5.234297
    3.900000    3.266160    2.980848    4.776006
    4.000000    3.054360    2.850337    4.461994
    4.100000    2.899352    2.783787    4.332721
    4.200000    2.793172    2.734589    4.360278
    4.300000    2.674366    2.653502    4.504402
    4.400000    2.519099    2.537206    4.739015
    4.500000    2.357244    2.409537    5.033608
    4.600000    2.200959    2.268391    5.366881
    4.700000    2.033333    2.104737    5.728940
    4.800000    1.867259    1.949277    6.092706
    4.900000    1.732273    1.834195    6.423958
    5.000000    1.627310    1.733588    6.666579
    5.100000    1.536978    1.611211    6.719007
    5.200000    1.461932    1.481828    6.518980
    5.300000    1.401843    1.373494    6.125421
    5.400000    1.343617    1.293170    5.649476
    5.500000    1.283691    1.238261    5.167937
    5.600000    1.232815    1.196877    4.724226
    5.700000    1.197613    1.153686    4.323140
    5.800000    1.167515    1.111565    3.934837
    5.900000    1.128589    1.087303    3.556139
    6.000000    1.086643    1.081817    3.227636
    6.100000    1.051420    1.074995    2.966349
    6.200000    1.020306    1.054284    2.741053
    6.300000    0.996406    1.028936    2.530613
    6.400000    0.988954    1.014298    2.352925
    6.500000    0.990566    1.009700    2.221273
    6.600000    0.985750    1.002197    2.113748
    6.700000    0.976760    0.988429    2.009705
    6.800000    0.975696    0.974678    1.930413
    6.900000    0.983560    0.961609    1.906293
    7.000000    0.989632    0.944827    1.922102
    7.100000    0.988238    0.927655    1.929665
    7.200000    0.988205    0.918185    1.901662
    7.300000    1.000225    0.913712    1.846224
    7.400000    1.021353    0.901890    1.777157
    7.500000    1.036558    0.879422    1.695508
    7.600000    1.034261    0.857358    1.601476
    7.700000    1.016837    0.845148    1.510779
    7.800000    0.996774    0.839989    1.446941
    7.900000    0.985277    0.834890    1.418957
    8.000000    0.985910    0.829920    1.411981
    8.100000    0.991907    0.832846    1.399799
    8.200000    0.988376    0.845850    1.366579
    8.300000    0.968973    0.857608    1.320495
    8.400000    0.943747    0.860313    1.275019
    8.500000    0.918809    0.858767    1.225728
    8.600000    0.893884    0.859442    1.171001
    8.700000    0.884294    0.870767    1.124574
    8.800000    0.909197    0.905889    1.091627
    8.900000    0.966385    0.966814    1.067724
    9.000000    1.041427    1.037054    1.061033
    9.100000    1.119173    1.103184    1.087007
    9.200000    1.184914    1.170686    1.146872
    9.300000    1.241060    1.242918    1.233441
    9.400000    1.309390    1.298412    1.336680
    9.500000    1.403743    1.327887    1.428377
    9.600000    1.499090    1.367303    1.471611
    9.700000    1.553691    1.457229    1.464608
    9.800000    1.586188    1.595436    1.444195
    9.900000    1.658625    1.737272    1.437492
   10.000000    1.802925    1.843466    1.445516
   10.100000    2.034394    1.926243    1.461111
   10.200000    2.329458    2.038259    1.485620
   10.300000    2.560188    2.203115    1.534694
   10.500000    2.448652    2.463511    1.698403
   11.000000    2.352797    2.648407    2.179187
   11.500000    2.561805    2.754657    2.306646
   12.000000    2.357006    2.615629    1.909389
   12.500000    2.318609    2.352247    2.181321
   13.000000    2.000575    2.018184    1.981833
   13.500000    1.593918    1.895586    1.721183
   14.000000    1.672176    1.855939    1.474226
   14.500000    1.566651    1.594741    1.374202
   15.000000    1.873173    1.566389    1.353359
   15.500000    1.739493    1.232577    1.242809
   16.000000    1.644492    1.274062    1.304403
   16.500000    1.368328    1.514544    1.216902
   17.000000    1.273189    1.353316    1.224395
   17.500000    1.180038    1.214785    1.203943
   18.000000    1.183192    1.033444    1.086016
   18.500000    1.120094    1.144153    1.009845
   19.000000    1.027196    1.193961    0.895214
   19.500000    0.957233    0.981273    0.857861
   20.000000    0.900435    0.906123    0.831289
```

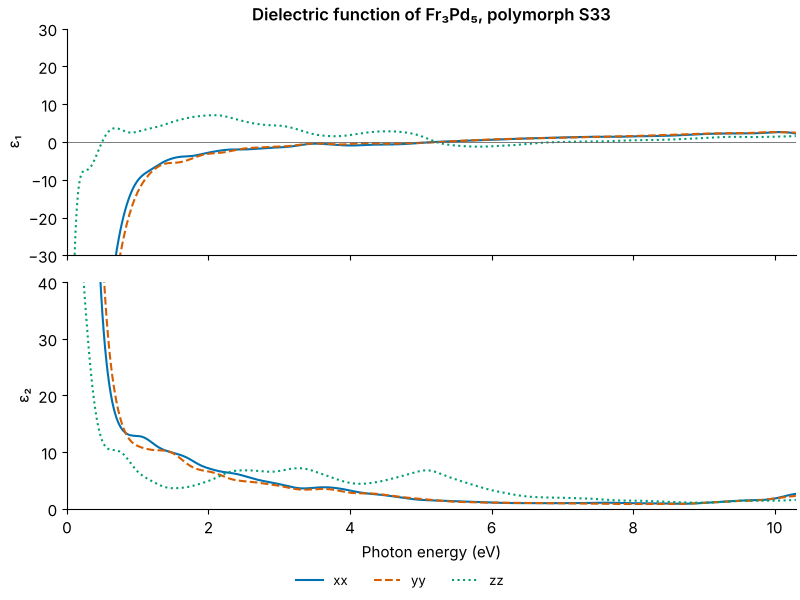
The real (top) and imaginary (bottom) diagonal parts of the dielectric tensor from independent transitions in r²SCAN+rVV10, with the free electrons' term. It is drawn from 0.1 eV, with the scales cut.

The table gives the tensor that results, in the axes above, each value as a mean over 0.02 eV. The complex index is n + ik = √ε, the absorption coefficient is α = 4πk/λ, and the reflectance face on is |(√ε − 1)/(√ε + 1)|². In the table n, k and α are those of the mean of the tensor's diagonal, and R is the mean over its three principal polarisations.

| Energy (eV) | ε₁ xx | ε₁ yy | ε₁ zz | ε₂ xx | ε₂ yy | ε₂ zz | n | k | α (1/µm) | R (%) |
| --- | --- | --- | --- | --- | --- | --- | --- | --- | --- | --- |
| 0.2 | -212.38 | -171.63 | -8.67 | 268.35 | 277.27 | 47.34 | 7.286 | 13.564 | 27.50 | 83.3 |
| 0.3 | -146.90 | -129.82 | -7.25 | 131.47 | 154.14 | 29.44 | 4.833 | 10.864 | 33.03 | 81.1 |
| 0.4 | -100.09 | -100.11 | -4.28 | 63.95 | 83.68 | 17.54 | 3.119 | 8.825 | 35.78 | 78.5 |
| 0.5 | -65.66 | -72.14 | 0.13 | 34.59 | 46.18 | 11.95 | 2.172 | 7.114 | 36.05 | 74.3 |
| 0.6 | -43.48 | -50.61 | 2.99 | 21.78 | 27.86 | 10.47 | 1.734 | 5.777 | 35.13 | 71.4 |
| 0.7 | -29.04 | -35.73 | 3.63 | 16.03 | 18.87 | 10.29 | 1.575 | 4.782 | 33.92 | 69.4 |
| 0.8 | -19.67 | -25.40 | 2.97 | 13.70 | 14.20 | 9.59 | 1.543 | 4.051 | 32.85 | 66.4 |
| 0.9 | -13.71 | -18.12 | 2.48 | 12.96 | 11.99 | 8.05 | 1.571 | 3.501 | 31.93 | 61.6 |
| 1.0 | -10.21 | -13.23 | 2.73 | 12.84 | 11.08 | 6.54 | 1.639 | 3.097 | 31.39 | 56.2 |
| 1.1 | -8.38 | -10.02 | 3.25 | 12.51 | 10.64 | 5.58 | 1.699 | 2.817 | 31.41 | 52.0 |
| 1.2 | -7.18 | -7.83 | 3.66 | 11.69 | 10.40 | 4.87 | 1.727 | 2.601 | 31.64 | 48.8 |
| 1.3 | -6.00 | -6.41 | 4.12 | 10.81 | 10.31 | 4.23 | 1.750 | 2.414 | 31.81 | 46.1 |
| 1.4 | -4.98 | -5.71 | 4.74 | 10.24 | 10.23 | 3.78 | 1.780 | 2.270 | 32.21 | 44.3 |
| 1.5 | -4.30 | -5.53 | 5.37 | 9.86 | 9.79 | 3.62 | 1.790 | 2.166 | 32.93 | 43.7 |
| 1.6 | -3.93 | -5.35 | 5.89 | 9.50 | 8.90 | 3.67 | 1.776 | 2.070 | 33.57 | 43.5 |
| 1.7 | -3.80 | -4.85 | 6.32 | 8.99 | 7.91 | 3.83 | 1.757 | 1.966 | 33.88 | 43.2 |
| 1.8 | -3.62 | -4.15 | 6.68 | 8.27 | 7.19 | 4.11 | 1.756 | 1.857 | 33.88 | 42.5 |
| 1.9 | -3.23 | -3.51 | 6.91 | 7.60 | 6.80 | 4.48 | 1.782 | 1.766 | 34.00 | 41.5 |
| 2.0 | -2.82 | -3.13 | 7.05 | 7.13 | 6.58 | 4.90 | 1.814 | 1.710 | 34.66 | 40.6 |
| 2.1 | -2.48 | -2.97 | 7.09 | 6.78 | 6.26 | 5.41 | 1.833 | 1.677 | 35.70 | 40.2 |
| 2.2 | -2.19 | -2.79 | 6.91 | 6.51 | 5.79 | 6.00 | 1.841 | 1.657 | 36.95 | 39.7 |
| 2.3 | -2.02 | -2.47 | 6.48 | 6.33 | 5.31 | 6.49 | 1.837 | 1.646 | 38.36 | 39.0 |
| 2.4 | -1.98 | -2.06 | 5.94 | 6.12 | 5.01 | 6.73 | 1.819 | 1.636 | 39.80 | 38.2 |
| 2.5 | -1.98 | -1.75 | 5.46 | 5.80 | 4.87 | 6.78 | 1.792 | 1.623 | 41.12 | 37.4 |
| 2.6 | -1.91 | -1.57 | 5.06 | 5.43 | 4.76 | 6.75 | 1.761 | 1.604 | 42.26 | 36.7 |
| 2.7 | -1.76 | -1.47 | 4.74 | 5.10 | 4.60 | 6.67 | 1.730 | 1.578 | 43.17 | 36.0 |
| 2.8 | -1.62 | -1.37 | 4.52 | 4.84 | 4.42 | 6.57 | 1.705 | 1.547 | 43.91 | 35.2 |
| 2.9 | -1.52 | -1.28 | 4.42 | 4.61 | 4.24 | 6.53 | 1.687 | 1.519 | 44.65 | 34.6 |
| 3.0 | -1.44 | -1.22 | 4.32 | 4.35 | 4.04 | 6.66 | 1.673 | 1.499 | 45.57 | 34.3 |
| 3.1 | -1.32 | -1.13 | 4.08 | 4.05 | 3.79 | 6.90 | 1.656 | 1.483 | 46.60 | 33.8 |
| 3.2 | -1.11 | -0.95 | 3.64 | 3.77 | 3.54 | 7.10 | 1.637 | 1.467 | 47.58 | 32.8 |
| 3.3 | -0.82 | -0.70 | 3.07 | 3.60 | 3.39 | 7.14 | 1.621 | 1.453 | 48.61 | 31.4 |
| 3.4 | -0.56 | -0.49 | 2.48 | 3.61 | 3.38 | 6.96 | 1.604 | 1.448 | 49.91 | 30.1 |
| 3.5 | -0.45 | -0.38 | 2.01 | 3.71 | 3.44 | 6.59 | 1.579 | 1.450 | 51.43 | 29.5 |
| 3.6 | -0.50 | -0.41 | 1.71 | 3.78 | 3.49 | 6.14 | 1.541 | 1.451 | 52.95 | 29.5 |
| 3.7 | -0.62 | -0.53 | 1.55 | 3.76 | 3.45 | 5.70 | 1.490 | 1.444 | 54.16 | 29.7 |
| 3.8 | -0.76 | -0.64 | 1.51 | 3.65 | 3.28 | 5.26 | 1.432 | 1.419 | 54.64 | 29.7 |
| 3.9 | -0.87 | -0.65 | 1.61 | 3.46 | 3.04 | 4.86 | 1.381 | 1.370 | 54.17 | 29.2 |
| 4.0 | -0.93 | -0.55 | 1.83 | 3.21 | 2.83 | 4.56 | 1.352 | 1.307 | 52.99 | 28.2 |
| 4.1 | -0.90 | -0.41 | 2.12 | 2.96 | 2.73 | 4.41 | 1.350 | 1.247 | 51.81 | 27.2 |
| 4.2 | -0.82 | -0.34 | 2.40 | 2.76 | 2.71 | 4.42 | 1.367 | 1.206 | 51.35 | 26.5 |
| 4.3 | -0.74 | -0.36 | 2.62 | 2.62 | 2.69 | 4.55 | 1.384 | 1.188 | 51.76 | 26.3 |
| 4.4 | -0.70 | -0.42 | 2.76 | 2.50 | 2.59 | 4.76 | 1.392 | 1.180 | 52.61 | 26.5 |
| 4.5 | -0.68 | -0.46 | 2.82 | 2.37 | 2.44 | 5.02 | 1.394 | 1.175 | 53.59 | 26.7 |
| 4.6 | -0.65 | -0.45 | 2.80 | 2.20 | 2.27 | 5.32 | 1.393 | 1.172 | 54.65 | 26.9 |
| 4.7 | -0.60 | -0.41 | 2.69 | 2.02 | 2.11 | 5.66 | 1.390 | 1.172 | 55.84 | 26.8 |
| 4.8 | -0.51 | -0.34 | 2.47 | 1.84 | 1.96 | 6.00 | 1.387 | 1.177 | 57.27 | 26.4 |
| 4.9 | -0.38 | -0.27 | 2.12 | 1.68 | 1.84 | 6.36 | 1.382 | 1.192 | 59.20 | 25.8 |
| 5.0 | -0.24 | -0.21 | 1.58 | 1.57 | 1.74 | 6.67 | 1.365 | 1.219 | 61.78 | 25.3 |
| 5.1 | -0.10 | -0.15 | 0.83 | 1.50 | 1.63 | 6.77 | 1.322 | 1.247 | 64.47 | 24.7 |
| 5.2 | 0.01 | -0.09 | 0.09 | 1.46 | 1.50 | 6.53 | 1.259 | 1.257 | 66.25 | 24.1 |
| 5.3 | 0.09 | 0.01 | -0.44 | 1.43 | 1.39 | 6.07 | 1.193 | 1.241 | 66.64 | 23.3 |
| 5.4 | 0.15 | 0.12 | -0.75 | 1.38 | 1.29 | 5.59 | 1.139 | 1.208 | 66.10 | 22.2 |
| 5.5 | 0.22 | 0.24 | -0.96 | 1.32 | 1.23 | 5.15 | 1.096 | 1.170 | 65.24 | 21.1 |
| 5.6 | 0.29 | 0.34 | -1.10 | 1.26 | 1.19 | 4.74 | 1.060 | 1.131 | 64.21 | 20.1 |
| 5.7 | 0.37 | 0.42 | -1.19 | 1.22 | 1.15 | 4.35 | 1.027 | 1.091 | 63.01 | 19.2 |
| 5.8 | 0.43 | 0.51 | -1.24 | 1.18 | 1.11 | 3.97 | 0.997 | 1.046 | 61.51 | 18.4 |
| 5.9 | 0.49 | 0.60 | -1.23 | 1.13 | 1.09 | 3.59 | 0.973 | 0.996 | 59.55 | 17.6 |
| 6.0 | 0.57 | 0.68 | -1.15 | 1.09 | 1.08 | 3.27 | 0.960 | 0.943 | 57.37 | 16.7 |
| 6.1 | 0.64 | 0.74 | -1.05 | 1.05 | 1.08 | 3.00 | 0.954 | 0.895 | 55.36 | 15.9 |
| 6.2 | 0.72 | 0.78 | -0.96 | 1.02 | 1.07 | 2.76 | 0.950 | 0.850 | 53.41 | 15.1 |
| 6.3 | 0.80 | 0.83 | -0.85 | 1.00 | 1.05 | 2.52 | 0.950 | 0.802 | 51.22 | 14.3 |
| 6.4 | 0.87 | 0.88 | -0.70 | 0.99 | 1.03 | 2.32 | 0.958 | 0.754 | 48.94 | 13.4 |
| 6.5 | 0.94 | 0.93 | -0.53 | 0.99 | 1.02 | 2.16 | 0.975 | 0.713 | 46.95 | 12.4 |
| 6.6 | 0.99 | 0.97 | -0.37 | 0.98 | 1.01 | 2.07 | 0.996 | 0.679 | 45.43 | 11.5 |
| 6.7 | 1.04 | 1.01 | -0.23 | 0.98 | 0.99 | 2.01 | 1.017 | 0.652 | 44.28 | 10.7 |
| 6.8 | 1.10 | 1.06 | -0.12 | 0.98 | 0.97 | 1.98 | 1.038 | 0.631 | 43.51 | 10.0 |
| 6.9 | 1.15 | 1.10 | -0.04 | 0.98 | 0.97 | 1.96 | 1.057 | 0.617 | 43.12 | 9.6 |
| 7.0 | 1.19 | 1.13 | 0.01 | 0.98 | 0.96 | 1.94 | 1.070 | 0.605 | 42.89 | 9.3 |
| 7.1 | 1.24 | 1.17 | 0.05 | 0.98 | 0.94 | 1.90 | 1.080 | 0.591 | 42.54 | 9.1 |
| 7.2 | 1.29 | 1.21 | 0.08 | 0.99 | 0.93 | 1.86 | 1.092 | 0.577 | 42.12 | 8.8 |
| 7.3 | 1.33 | 1.25 | 0.11 | 1.01 | 0.91 | 1.82 | 1.103 | 0.566 | 41.89 | 8.7 |
| 7.4 | 1.37 | 1.28 | 0.12 | 1.04 | 0.90 | 1.77 | 1.110 | 0.557 | 41.79 | 8.6 |
| 7.5 | 1.38 | 1.32 | 0.13 | 1.06 | 0.89 | 1.70 | 1.114 | 0.546 | 41.47 | 8.4 |
| 7.6 | 1.37 | 1.36 | 0.17 | 1.07 | 0.87 | 1.60 | 1.117 | 0.529 | 40.72 | 8.1 |
| 7.7 | 1.37 | 1.41 | 0.23 | 1.06 | 0.85 | 1.52 | 1.124 | 0.508 | 39.65 | 7.6 |
| 7.8 | 1.38 | 1.47 | 0.32 | 1.02 | 0.84 | 1.46 | 1.137 | 0.488 | 38.55 | 7.1 |
| 7.9 | 1.42 | 1.52 | 0.40 | 0.99 | 0.84 | 1.43 | 1.154 | 0.471 | 37.69 | 6.7 |
| 8.0 | 1.47 | 1.57 | 0.45 | 0.97 | 0.83 | 1.43 | 1.173 | 0.459 | 37.23 | 6.5 |
| 8.1 | 1.51 | 1.63 | 0.48 | 0.98 | 0.83 | 1.41 | 1.188 | 0.451 | 37.07 | 6.4 |
| 8.2 | 1.54 | 1.69 | 0.50 | 0.98 | 0.84 | 1.38 | 1.200 | 0.444 | 36.88 | 6.3 |
| 8.3 | 1.57 | 1.74 | 0.52 | 0.97 | 0.85 | 1.32 | 1.210 | 0.433 | 36.42 | 6.2 |
| 8.4 | 1.61 | 1.78 | 0.57 | 0.95 | 0.86 | 1.26 | 1.222 | 0.419 | 35.67 | 5.9 |
| 8.5 | 1.65 | 1.83 | 0.63 | 0.92 | 0.86 | 1.21 | 1.238 | 0.403 | 34.68 | 5.6 |
| 8.6 | 1.73 | 1.89 | 0.69 | 0.89 | 0.86 | 1.16 | 1.259 | 0.385 | 33.56 | 5.4 |
| 8.7 | 1.82 | 1.98 | 0.77 | 0.88 | 0.87 | 1.12 | 1.289 | 0.371 | 32.68 | 5.2 |
| 8.8 | 1.93 | 2.06 | 0.86 | 0.90 | 0.91 | 1.08 | 1.324 | 0.365 | 32.52 | 5.2 |
| 8.9 | 2.02 | 2.14 | 0.96 | 0.95 | 0.97 | 1.07 | 1.358 | 0.368 | 33.17 | 5.4 |
| 9.0 | 2.10 | 2.19 | 1.07 | 1.02 | 1.04 | 1.07 | 1.389 | 0.377 | 34.35 | 5.6 |
| 9.1 | 2.17 | 2.23 | 1.17 | 1.10 | 1.10 | 1.10 | 1.417 | 0.389 | 35.90 | 5.9 |
| 9.2 | 2.21 | 2.28 | 1.26 | 1.19 | 1.17 | 1.16 | 1.442 | 0.406 | 37.82 | 6.2 |
| 9.3 | 2.24 | 2.31 | 1.33 | 1.27 | 1.24 | 1.24 | 1.464 | 0.426 | 40.18 | 6.7 |
| 9.4 | 2.26 | 2.33 | 1.36 | 1.34 | 1.31 | 1.33 | 1.479 | 0.449 | 42.82 | 7.1 |
| 9.5 | 2.27 | 2.34 | 1.35 | 1.42 | 1.37 | 1.41 | 1.485 | 0.471 | 45.32 | 7.5 |
| 9.6 | 2.27 | 2.35 | 1.31 | 1.48 | 1.40 | 1.44 | 1.488 | 0.484 | 47.05 | 7.7 |
| 9.7 | 2.28 | 2.42 | 1.30 | 1.50 | 1.43 | 1.44 | 1.496 | 0.487 | 47.85 | 7.8 |
| 9.8 | 2.35 | 2.52 | 1.31 | 1.53 | 1.51 | 1.42 | 1.517 | 0.490 | 48.68 | 8.1 |
| 9.9 | 2.47 | 2.59 | 1.35 | 1.62 | 1.66 | 1.41 | 1.546 | 0.505 | 50.71 | 8.5 |
| 10.0 | 2.58 | 2.60 | 1.40 | 1.80 | 1.82 | 1.42 | 1.574 | 0.534 | 54.13 | 9.1 |
| 10.1 | 2.62 | 2.58 | 1.45 | 2.07 | 1.98 | 1.45 | 1.595 | 0.575 | 58.81 | 9.8 |
| 10.2 | 2.50 | 2.53 | 1.50 | 2.39 | 2.13 | 1.50 | 1.603 | 0.625 | 64.64 | 10.5 |
| 10.5 | 1.66 | 2.18 | 1.61 | 2.46 | 2.43 | 1.72 | 1.527 | 0.720 | 76.63 | 11.5 |
| 11.0 | 1.64 | 1.93 | 1.39 | 2.34 | 2.65 | 2.14 | 1.508 | 0.788 | 87.91 | 12.7 |
| 11.5 | 1.26 | 1.21 | 1.00 | 2.53 | 2.76 | 2.30 | 1.403 | 0.901 | 105.00 | 14.8 |
| 12.0 | 0.97 | 0.92 | 0.79 | 2.37 | 2.64 | 1.89 | 1.296 | 0.887 | 107.90 | 14.4 |
| 12.5 | 0.66 | 0.53 | 0.72 | 2.35 | 2.35 | 2.20 | 1.230 | 0.935 | 118.52 | 15.9 |
| 13.0 | 0.41 | 0.42 | 0.39 | 2.02 | 2.02 | 1.97 | 1.106 | 0.905 | 119.26 | 15.8 |
| 13.5 | 0.52 | 0.48 | 0.23 | 1.59 | 1.91 | 1.73 | 1.048 | 0.832 | 113.80 | 14.3 |
| 14.0 | 0.58 | 0.32 | 0.25 | 1.66 | 1.84 | 1.49 | 1.022 | 0.812 | 115.22 | 14.0 |
| 14.5 | 0.72 | 0.26 | 0.33 | 1.55 | 1.60 | 1.37 | 1.000 | 0.753 | 110.65 | 12.7 |
| 15.0 | 0.65 | 0.24 | 0.30 | 1.92 | 1.56 | 1.37 | 1.016 | 0.797 | 121.11 | 13.8 |
| 15.5 | 0.31 | 0.30 | 0.46 | 1.75 | 1.22 | 1.24 | 0.950 | 0.738 | 115.97 | 12.6 |
| 16.0 | 0.15 | 0.57 | 0.34 | 1.60 | 1.31 | 1.29 | 0.948 | 0.738 | 119.73 | 12.7 |
| 16.5 | 0.12 | 0.31 | 0.30 | 1.36 | 1.50 | 1.25 | 0.905 | 0.757 | 126.63 | 13.9 |
| 17.0 | 0.18 | 0.27 | 0.34 | 1.27 | 1.35 | 1.19 | 0.882 | 0.719 | 123.93 | 13.1 |
| 17.5 | 0.17 | 0.10 | 0.22 | 1.24 | 1.21 | 1.20 | 0.835 | 0.729 | 129.34 | 14.3 |
| 18.0 | 0.11 | 0.23 | 0.14 | 1.16 | 1.05 | 1.09 | 0.798 | 0.688 | 125.58 | 13.9 |
| 18.5 | 0.17 | 0.32 | 0.15 | 1.09 | 1.13 | 1.01 | 0.809 | 0.665 | 124.68 | 13.0 |
| 19.0 | 0.08 | 0.14 | 0.09 | 1.02 | 1.13 | 0.90 | 0.751 | 0.677 | 130.34 | 14.8 |
| 19.5 | 0.11 | 0.03 | 0.18 | 0.97 | 1.03 | 0.85 | 0.729 | 0.652 | 128.80 | 14.6 |
| 20.0 | 0.08 | 0.13 | 0.14 | 0.91 | 0.88 | 0.84 | 0.706 | 0.618 | 125.27 | 14.2 |

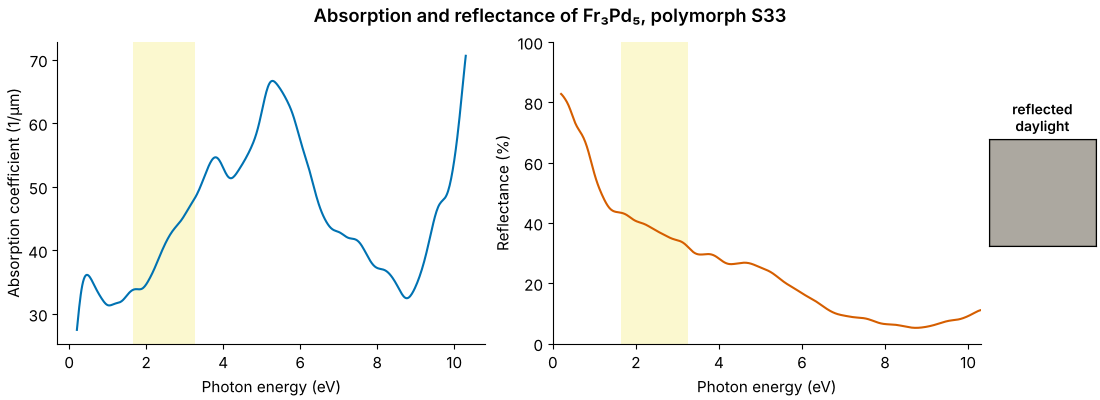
The absorption coefficient of the mean permittivity (left), and the reflectance face on as a mean over polarisations, smoothed by 0.05 eV (middle). Yellow marks the visible range. The square is the colour of reflected daylight.

Reflected daylight has the CIELAB coordinates L* 69, a* 0, b* 4, which is grey.

#### Energy loss and films

A fast electron loses energy in proportion to −Im(1/ε), which peaks at a plasmon, where ε₁ passes through zero. A peak at which ε₁ stays far from zero comes from transitions between bands, and the main plasmon can lie above the range shown. Local fields, which are left out, move such peaks. The curve is highest near the end of its range, and isn't reliable there, since local fields can damp such a rise strongly and the calculated bands are running out.

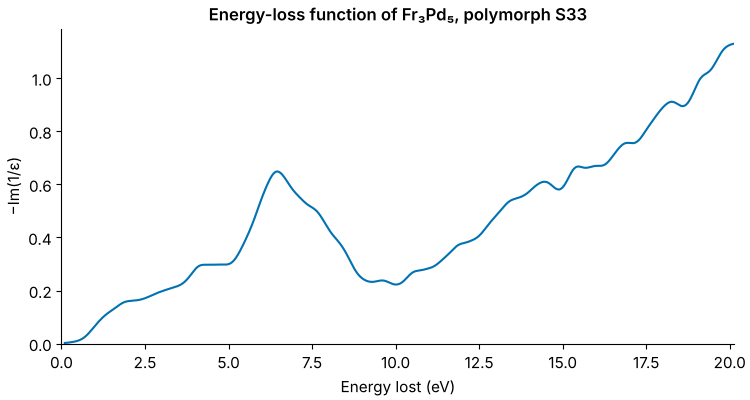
The loss function of the mean permittivity, as fast electrons would see it at small angles, smoothed by 0.1 eV.

| Peak (eV) | −Im(1/ε) | ε₁ there | ε₂ there |
| --- | --- | --- | --- |
| 6.46 | 0.65 | 0.41 | 1.41 |

A free-standing film of thickness d passes the share |(1 − r²) e^(iδ) / (1 − r² e^(2iδ))|² of the light, with r = (√ε − 1)/(√ε + 1) and δ = 2π √ε d/λ. The table gives it in %, for the mean permittivity.

| Wavelength (nm) | 5 nm | 20 nm | 50 nm |
| --- | --- | --- | --- |
| 193 | 80.0 | 42.9 | 11.0 |
| 248 | 68.1 | 27.4 | 4.9 |
| 355 | 69.0 | 29.4 | 7.2 |
| 405 | 70.3 | 31.3 | 8.8 |
| 486 | 71.2 | 32.5 | 10.0 |
| 589 | 73.8 | 36.2 | 12.7 |
| 656 | 75.4 | 38.3 | 13.9 |
| 1064 | 77.1 | 39.8 | 14.1 |
| 1550 | 77.3 | 37.1 | 11.2 |
| 2500 | 65.5 | 20.8 | 4.4 |

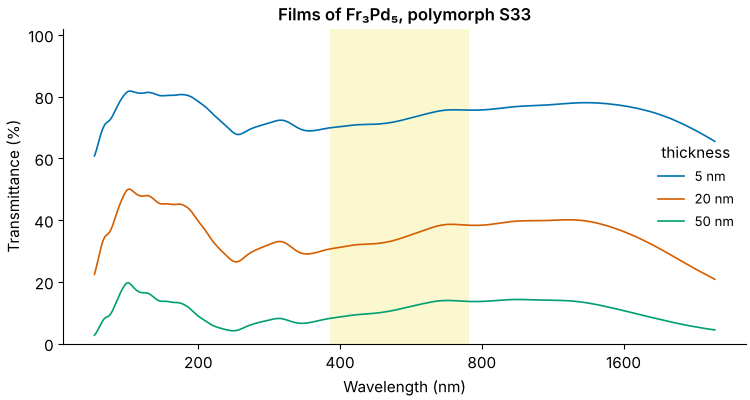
The transmittance of free-standing films of fine grains. Yellow marks the visible range.

#### Error bars

Each value was found again on each mesh alone. Its error bar is their standard deviation. The meshes are close to each other, and all have the same count along a₂, so that covers only part of the sampling's error, and not the smearing, the functional or the assumed damping. Every mesh has the carriers' plasma energies, whose own error is left out.

|  | Value | 6×3×3 | 6×3×4 | 7×3×4 | ± |
| --- | --- | --- | --- | --- | --- |
| Plasma edge along x, where ε₁ first rises through zero (eV) | 5.19 | 5.18 | 5.23 | 5.17 | 0.03 |
| Plasma edge along y, where ε₁ first rises through zero (eV) | 5.29 | 5.31 | 5.33 | 5.24 | 0.05 |
| Plasma edge along z, where ε₁ first rises through zero (eV) | 0.50 | 0.47 | 0.52 | 0.51 | 0.03 |
| Reflectance at 193 nm (%) | 13.2 | 13.4 | 13.3 | 12.9 | 0.2 |
| Reflectance at 450 nm (%) | 35.5 | 36.1 | 36.3 | 34.2 | 1.1 |
| Reflectance at 589 nm (%) | 40.1 | 39.8 | 40.5 | 40.1 | 0.4 |
| Reflectance at 1550 nm (%) | 66.4 | 67.5 | 66.7 | 65.3 | 1.1 |

#### Limits

n, k, α, the loss function and the films use the plain mean of ε, which is rough wherever ε₁ has unlike signs along the axes.





Further known sources of error: the limited number of empty bands.

## Fermi surface and conduction of Fr3Pd5 (S33)

The bands are VASP's, in r²SCAN, with a Hubbard U where the polymorph has one.

The values are those of state S33, which stands for the polymorph.

The cell, in Å, is the one relaxed in r²SCAN+rVV10, with 16 atoms. Tensors are in its Cartesian frame.

```
    5.2118     0.0001     0.3418
    1.5179    11.4326    -0.2396
    1.4029     2.7590     9.4833
```

The density was found in r²SCAN without spin polarisation or U, in VASP, with plane waves to 500 eV on a 6×3×4 mesh. The levels were then calculated on a 14×6×8 mesh, at 340 distinct points, and BoltzTraP2's Fourier series carried them to a 99×45×55 one. All that took 3115 s on 16 CPUs (AMD EPYC). These are the levels of the 8 bands that come nearest to the Fermi level, in eV from VASP's value of it, at the 120 points where one is nearest.

| k | Band 113 | Band 114 | Band 115 | Band 116 | Band 117 | Band 118 | Band 119 | Band 120 |
| --- | --- | --- | --- | --- | --- | --- | --- | --- |
| (−0.143, −0.333, 0.125) | −0.737 | −0.591 | −0.222 | −0.094 | −0.031 | 0.000 | 0.645 | 0.832 |
| (−0.357, 0.167, 0.25) | −0.863 | −0.794 | −0.534 | −0.453 | 0.000 | 0.027 | 0.120 | 0.314 |
| (0.143, 0.333, 0.25) | −0.772 | −0.592 | −0.125 | −0.041 | 0.000 | 0.132 | 0.345 | 0.469 |
| (0.357, −0.333, 0.375) | −0.788 | −0.785 | −0.524 | −0.413 | −0.294 | 0.000 | 0.761 | 0.783 |
| (0.357, −0.167, 0.375) | −0.864 | −0.795 | −0.511 | −0.396 | 0.000 | 0.099 | 0.274 | 0.280 |
| (−0.071, 0.333, 0) | −0.471 | −0.448 | −0.061 | −0.001 | 0.134 | 0.230 | 0.327 | 0.426 |
| (0.357, 0, 0.125) | −0.857 | −0.822 | −0.588 | −0.426 | −0.303 | −0.159 | 0.001 | 0.835 |
| (0.143, 0.333, 0.125) | −0.763 | −0.585 | −0.120 | −0.042 | −0.001 | 0.398 | 0.523 | 0.529 |
| (−0.357, 0.333, 0.125) | −0.786 | −0.785 | −0.596 | −0.315 | −0.169 | 0.001 | 0.385 | 0.791 |
| (−0.286, 0.167, 0.25) | −0.735 | −0.686 | −0.223 | −0.127 | 0.001 | 0.026 | 0.143 | 0.523 |
| (−0.143, −0.333, 0.375) | −0.770 | −0.605 | −0.479 | −0.101 | −0.037 | −0.001 | 0.440 | 0.508 |
| (0.143, 0.333, 0.5) | −0.775 | −0.606 | −0.421 | −0.101 | −0.027 | 0.001 | 0.301 | 0.459 |
| (−0.357, 0.333, 0) | −0.787 | −0.784 | −0.570 | −0.312 | −0.065 | −0.002 | 0.463 | 0.786 |
| (−0.143, −0.333, 0.25) | −0.751 | −0.599 | −0.410 | −0.101 | −0.040 | −0.002 | 0.587 | 0.646 |
| (0.357, −0.167, 0.25) | −0.863 | −0.796 | −0.463 | −0.392 | 0.002 | 0.216 | 0.276 | 0.297 |
| (0, 0.333, 0.375) | −0.564 | −0.487 | −0.445 | −0.209 | −0.002 | 0.071 | 0.263 | 0.295 |
| (−0.357, 0.167, 0.5) | −0.864 | −0.795 | −0.564 | −0.412 | −0.002 | 0.019 | 0.205 | 0.284 |
| (0.143, 0, 0.125) | −0.556 | −0.453 | −0.336 | −0.271 | −0.003 | 0.255 | 0.700 | 0.809 |
| (0.143, −0.167, 0.125) | −0.546 | −0.496 | −0.250 | −0.003 | 0.007 | 0.279 | 0.750 | 0.781 |
| (0.286, −0.167, 0.25) | −0.745 | −0.689 | −0.165 | −0.103 | −0.003 | 0.223 | 0.487 | 0.522 |
| (−0.214, 0.5, 0.375) | −0.546 | −0.428 | −0.286 | −0.149 | 0.003 | 0.061 | 0.218 | 0.483 |
| (0.143, 0.333, 0) | −0.744 | −0.584 | −0.124 | −0.052 | −0.004 | 0.149 | 0.605 | 0.750 |
| (0, 0.333, 0.125) | −0.524 | −0.422 | −0.175 | −0.004 | 0.138 | 0.223 | 0.264 | 0.304 |
| (0.286, −0.167, 0.125) | −0.742 | −0.689 | −0.152 | −0.093 | 0.004 | 0.363 | 0.504 | 0.564 |
| (−0.143, 0.333, 0.25) | −0.451 | −0.216 | −0.208 | −0.067 | 0.004 | 0.085 | 0.192 | 0.270 |
| (0.143, 0.333, 0.375) | −0.775 | −0.600 | −0.238 | −0.094 | −0.013 | 0.004 | 0.263 | 0.446 |
| (0.143, −0.167, 0.375) | −0.592 | −0.554 | −0.499 | −0.251 | 0.004 | 0.278 | 0.706 | 0.744 |
| (−0.143, 0.167, 0.5) | −0.596 | −0.557 | −0.518 | −0.246 | −0.004 | 0.276 | 0.532 | 0.644 |
| (−0.357, −0.167, 0.125) | −0.867 | −0.830 | −0.760 | −0.573 | −0.395 | −0.244 | −0.005 | 0.470 |
| (0.357, −0.333, 0.25) | −0.787 | −0.785 | −0.522 | −0.325 | −0.234 | −0.005 | 0.764 | 0.778 |
| (−0.286, 0.167, 0.375) | −0.740 | −0.686 | −0.345 | −0.130 | −0.022 | −0.005 | 0.224 | 0.506 |
| (0.357, 0.167, 0) | −0.864 | −0.824 | −0.727 | −0.578 | −0.402 | −0.238 | −0.006 | 0.669 |
| (0.357, −0.333, 0.125) | −0.788 | −0.785 | −0.540 | −0.313 | −0.100 | −0.006 | 0.599 | 0.775 |
| (−0.357, 0.333, 0.25) | −0.787 | −0.785 | −0.599 | −0.365 | −0.285 | 0.006 | 0.369 | 0.787 |
| (0.143, −0.167, 0.25) | −0.550 | −0.489 | −0.361 | −0.244 | 0.006 | 0.279 | 0.822 | 0.870 |
| (−0.357, 0.333, 0.5) | −0.789 | −0.785 | −0.547 | −0.485 | −0.299 | 0.006 | 0.572 | 0.767 |
| (0.143, 0.5, 0.5) | −0.581 | −0.278 | −0.223 | −0.167 | −0.006 | 0.040 | 0.117 | 0.177 |
| (−0.143, 0.5, 0.125) | −0.348 | −0.278 | −0.212 | −0.082 | 0.007 | 0.165 | 0.208 | 0.633 |
| (0.071, 0.5, 0.25) | −0.476 | −0.460 | −0.225 | −0.194 | 0.007 | 0.182 | 0.285 | 0.320 |
| (−0.357, 0, 0.375) | −0.840 | −0.828 | −0.701 | −0.440 | −0.314 | −0.150 | −0.007 | 0.237 |
| (0.429, −0.167, 0.375) | −0.921 | −0.846 | −0.811 | −0.725 | −0.410 | −0.007 | 0.108 | 0.538 |
| (−0.143, 0.167, 0) | −0.545 | −0.513 | −0.238 | −0.008 | 0.231 | 0.285 | 0.572 | 0.613 |
| (−0.286, 0.167, 0.125) | −0.733 | −0.688 | −0.160 | −0.110 | 0.008 | 0.119 | 0.300 | 0.531 |
| (−0.286, 0.167, 0) | −0.737 | −0.689 | −0.152 | −0.096 | 0.009 | 0.214 | 0.524 | 0.669 |
| (−0.357, 0.333, 0.375) | −0.789 | −0.784 | −0.577 | −0.468 | −0.299 | 0.009 | 0.426 | 0.777 |
| (0, 0.5, 0.375) | −0.497 | −0.487 | −0.460 | −0.326 | −0.095 | −0.009 | 0.292 | 0.353 |
| (−0.286, 0.167, 0.5) | −0.745 | −0.686 | −0.356 | −0.128 | −0.018 | −0.009 | 0.393 | 0.489 |
| (−0.286, 0.333, 0.25) | −0.638 | −0.605 | −0.261 | −0.181 | 0.010 | 0.261 | 0.433 | 0.505 |
| (0.286, −0.167, 0.375) | −0.747 | −0.688 | −0.246 | −0.121 | −0.010 | 0.030 | 0.481 | 0.552 |
| (0.357, −0.167, 0.125) | −0.863 | −0.796 | −0.459 | −0.389 | 0.011 | 0.136 | 0.288 | 0.458 |
| (0.429, −0.167, 0.125) | −0.921 | −0.846 | −0.807 | −0.701 | −0.408 | −0.011 | 0.167 | 0.556 |
| (−0.214, 0.333, 0.25) | −0.517 | −0.363 | −0.145 | 0.011 | 0.099 | 0.110 | 0.170 | 0.518 |
| (−0.357, 0.167, 0.125) | −0.862 | −0.795 | −0.508 | −0.424 | 0.012 | 0.030 | 0.264 | 0.315 |
| (0.071, 0, 0.25) | −0.616 | −0.463 | −0.346 | −0.163 | −0.012 | 0.365 | 0.647 | 0.678 |
| (−0.143, 0.333, 0) | −0.452 | −0.193 | −0.102 | −0.013 | 0.237 | 0.260 | 0.402 | 0.490 |
| (−0.357, 0.167, 0.375) | −0.864 | −0.795 | −0.571 | −0.438 | −0.013 | 0.021 | 0.117 | 0.301 |
| (−0.071, 0.167, 0) | −0.613 | −0.217 | −0.033 | −0.014 | 0.028 | 0.345 | 0.396 | 0.551 |
| (−0.071, −0.333, 0.25) | −0.690 | −0.605 | −0.467 | −0.014 | 0.170 | 0.185 | 0.241 | 0.557 |
| (0.071, −0.167, 0.25) | −0.612 | −0.588 | −0.201 | −0.014 | 0.024 | 0.344 | 0.557 | 0.715 |
| (−0.214, −0.167, 0.25) | −0.777 | −0.717 | −0.522 | −0.409 | −0.380 | −0.014 | 0.722 | 0.926 |
| (−0.071, −0.333, 0.375) | −0.716 | −0.631 | −0.545 | −0.014 | 0.156 | 0.179 | 0.189 | 0.342 |
| (0.143, 0.167, 0) | −0.718 | −0.690 | −0.297 | −0.130 | 0.015 | 0.155 | 0.724 | 0.830 |
| (−0.071, 0.333, 0.125) | −0.493 | −0.457 | −0.107 | −0.015 | 0.099 | 0.175 | 0.211 | 0.334 |
| (−0.071, −0.333, 0.125) | −0.677 | −0.595 | −0.256 | −0.015 | 0.173 | 0.185 | 0.276 | 0.755 |
| (−0.357, 0, 0.25) | −0.840 | −0.826 | −0.677 | −0.472 | −0.344 | −0.142 | 0.015 | 0.295 |
| (0.071, 0.333, 0.5) | −0.736 | −0.660 | −0.518 | −0.015 | 0.120 | 0.146 | 0.187 | 0.219 |
| (0.071, −0.167, 0.125) | −0.611 | −0.281 | −0.203 | −0.016 | 0.025 | 0.345 | 0.511 | 0.715 |
| (0.071, 0, 0.375) | −0.704 | −0.464 | −0.348 | −0.163 | −0.016 | 0.364 | 0.618 | 0.640 |
| (0, 0.333, 0) | −0.503 | −0.394 | −0.122 | −0.017 | 0.125 | 0.264 | 0.287 | 0.468 |
| (0.071, 0, 0.125) | −0.464 | −0.364 | −0.292 | −0.155 | −0.017 | 0.366 | 0.659 | 0.686 |
| (0.071, 0.333, 0.25) | −0.731 | −0.657 | −0.098 | −0.017 | 0.121 | 0.163 | 0.183 | 0.218 |
| (0.071, −0.333, 0.125) | −0.456 | −0.444 | −0.190 | −0.018 | 0.084 | 0.149 | 0.318 | 0.691 |
| (−0.429, 0.167, 0.25) | −0.922 | −0.847 | −0.836 | −0.768 | −0.402 | −0.089 | 0.018 | 0.638 |
| (−0.214, 0.5, 0.25) | −0.473 | −0.426 | −0.288 | −0.153 | 0.018 | 0.061 | 0.416 | 0.523 |
| (−0.286, 0, 0.375) | −0.858 | −0.742 | −0.486 | −0.397 | −0.383 | 0.018 | 0.182 | 0.477 |
| (0.071, 0.333, 0.375) | −0.741 | −0.671 | −0.371 | −0.018 | 0.106 | 0.121 | 0.184 | 0.198 |
| (0.214, −0.333, 0.375) | −0.518 | −0.380 | −0.339 | −0.018 | 0.086 | 0.121 | 0.579 | 0.603 |
| (0.214, 0.167, 0.5) | −0.774 | −0.725 | −0.527 | −0.415 | −0.389 | −0.018 | 0.679 | 0.819 |
| (0, 0.333, 0.25) | −0.553 | −0.450 | −0.221 | −0.201 | 0.019 | 0.094 | 0.263 | 0.296 |
| (−0.143, 0.167, 0.375) | −0.594 | −0.558 | −0.532 | −0.233 | −0.019 | 0.270 | 0.404 | 0.596 |
| (0.357, 0, 0.25) | −0.857 | −0.821 | −0.599 | −0.413 | −0.249 | −0.166 | −0.020 | 0.632 |
| (−0.071, 0.333, 0.25) | −0.502 | −0.470 | −0.252 | −0.129 | −0.020 | 0.097 | 0.156 | 0.325 |
| (0.214, 0.167, 0.375) | −0.757 | −0.727 | −0.478 | −0.390 | −0.297 | 0.021 | 0.642 | 0.843 |
| (−0.214, 0.333, 0.375) | −0.517 | −0.380 | −0.313 | −0.021 | 0.086 | 0.096 | 0.167 | 0.525 |
| (−0.143, 0.333, 0.375) | −0.454 | −0.451 | −0.231 | −0.093 | 0.021 | 0.066 | 0.193 | 0.267 |
| (0.214, 0, 0) | −0.667 | −0.612 | −0.579 | −0.358 | 0.022 | 0.355 | 0.583 | 0.781 |
| (0.357, 0, 0) | −0.853 | −0.823 | −0.604 | −0.452 | −0.339 | −0.148 | 0.022 | 0.708 |
| (−0.357, 0.167, 0) | −0.862 | −0.796 | −0.483 | −0.396 | 0.022 | 0.056 | 0.304 | 0.447 |
| (0.071, −0.167, 0.375) | −0.659 | −0.614 | −0.210 | −0.022 | 0.027 | 0.342 | 0.435 | 0.585 |
| (−0.143, 0.167, 0.125) | −0.550 | −0.529 | −0.231 | −0.048 | −0.023 | 0.272 | 0.426 | 0.618 |
| (−0.429, 0.167, 0.375) | −0.921 | −0.846 | −0.838 | −0.766 | −0.404 | −0.085 | 0.023 | 0.610 |
| (0.071, 0.5, 0.375) | −0.560 | −0.475 | −0.245 | −0.206 | −0.042 | −0.023 | 0.211 | 0.307 |
| (−0.286, −0.167, 0.375) | −0.761 | −0.702 | −0.682 | −0.558 | −0.553 | 0.023 | 0.282 | 0.399 |
| (0.071, 0.333, 0.125) | −0.709 | −0.628 | −0.024 | 0.154 | 0.174 | 0.181 | 0.220 | 0.366 |
| (−0.143, 0.333, 0.125) | −0.451 | −0.200 | −0.101 | −0.024 | 0.148 | 0.215 | 0.227 | 0.334 |
| (−0.214, −0.333, 0.125) | −0.804 | −0.373 | −0.344 | −0.308 | −0.254 | 0.024 | 0.858 | 0.905 |
| (0.214, −0.167, 0.25) | −0.620 | −0.531 | −0.279 | −0.063 | −0.024 | 0.143 | 0.834 | 0.984 |
| (−0.143, 0.5, 0.375) | −0.489 | −0.284 | −0.264 | −0.230 | −0.024 | 0.113 | 0.140 | 0.190 |
| (−0.214, −0.167, 0.375) | −0.780 | −0.721 | −0.559 | −0.421 | −0.402 | −0.024 | 0.762 | 0.786 |
| (0.214, 0, 0.125) | −0.665 | −0.610 | −0.570 | −0.343 | 0.025 | 0.382 | 0.680 | 0.763 |
| (0.071, 0.333, 0) | −0.685 | −0.603 | −0.026 | 0.065 | 0.173 | 0.185 | 0.237 | 0.598 |
| (−0.143, 0.5, 0.25) | −0.393 | −0.278 | −0.234 | −0.224 | −0.026 | 0.161 | 0.176 | 0.343 |
| (0.357, 0, 0.5) | −0.845 | −0.824 | −0.685 | −0.417 | −0.257 | −0.160 | −0.026 | 0.276 |
| (−0.214, 0.333, 0.5) | −0.517 | −0.424 | −0.367 | −0.026 | 0.079 | 0.115 | 0.319 | 0.555 |
| (0.071, −0.333, 0.25) | −0.473 | −0.462 | −0.446 | −0.027 | 0.069 | 0.144 | 0.316 | 0.594 |
| (0.214, −0.333, 0.25) | −0.519 | −0.378 | −0.166 | 0.027 | 0.103 | 0.149 | 0.638 | 0.791 |
| (0.071, 0.5, 0.5) | −0.538 | −0.484 | −0.333 | −0.203 | −0.157 | −0.027 | 0.207 | 0.307 |
| (0.286, 0.5, 0.5) | −0.657 | −0.598 | −0.545 | −0.363 | 0.027 | 0.306 | 0.367 | 0.461 |
| (−0.357, 0, 0.125) | −0.846 | −0.824 | −0.636 | −0.478 | −0.350 | −0.141 | 0.028 | 0.459 |
| (0.071, 0, 0.5) | −0.709 | −0.467 | −0.354 | −0.155 | −0.028 | 0.365 | 0.593 | 0.608 |
| (0.357, 0.5, 0.5) | −0.798 | −0.777 | −0.758 | −0.666 | −0.279 | −0.028 | 0.561 | 0.637 |
| (0.071, 0, 0) | −0.465 | −0.361 | −0.158 | −0.145 | −0.029 | 0.368 | 0.557 | 0.659 |
| (0.214, −0.167, 0.375) | −0.619 | −0.531 | −0.347 | −0.287 | −0.030 | 0.143 | 0.801 | 0.952 |
| (0.429, −0.167, 0.25) | −0.921 | −0.846 | −0.798 | −0.710 | −0.410 | 0.031 | 0.123 | 0.534 |
| (−0.357, −0.167, 0.25) | −0.867 | −0.843 | −0.783 | −0.569 | −0.387 | −0.232 | −0.031 | 0.346 |
| (0.357, 0, 0.375) | −0.852 | −0.821 | −0.639 | −0.411 | −0.223 | −0.167 | −0.031 | 0.410 |
| (0.357, 0.5, 0.375) | −0.798 | −0.770 | −0.742 | −0.640 | −0.266 | −0.031 | 0.614 | 0.745 |
| (0.214, −0.167, 0.125) | −0.620 | −0.525 | −0.274 | −0.032 | 0.140 | 0.316 | 0.660 | 0.899 |
| (−0.143, 0.167, 0.25) | −0.556 | −0.535 | −0.404 | −0.218 | −0.032 | 0.264 | 0.368 | 0.590 |
| (−0.071, 0.333, 0.5) | −0.515 | −0.509 | −0.464 | −0.115 | 0.032 | 0.100 | 0.178 | 0.325 |

For the density VASP printed:

```
       N       E                     dE             d eps       ncg     rms          rms(c)
DAV:   1    -0.589615776894E+03   -0.58962E+03   -0.44675E+00 14374   0.168E+01    0.442E+00
DAV:   2    -0.590242550341E+03   -0.62677E+00   -0.10069E+01 18544   0.259E+01    0.784E+00
DAV:   3    -0.589344170667E+03    0.89838E+00   -0.23558E+00 16712   0.148E+01    0.283E+00
DAV:   4    -0.589362596995E+03   -0.18426E-01   -0.41929E-01 17464   0.387E+00    0.194E+00
DAV:   5    -0.589364069180E+03   -0.14722E-02   -0.52671E-02 18416   0.169E+00    0.158E+00
DAV:   6    -0.589364723763E+03   -0.65458E-03   -0.67959E-02 17200   0.257E+00    0.124E+00
DAV:   7    -0.589357014990E+03    0.77088E-02   -0.45948E-02 16880   0.201E+00    0.439E-01
DAV:   8    -0.589356341324E+03    0.67367E-03   -0.15925E-02 17888   0.107E+00    0.258E-01
DAV:   9    -0.589356293192E+03    0.48132E-04   -0.32761E-03 16584   0.494E-01    0.188E-01
DAV:  10    -0.589356278923E+03    0.14269E-04   -0.80208E-04 14816   0.172E-01    0.150E-01
DAV:  11    -0.589356276677E+03    0.22464E-05   -0.16753E-04  7224   0.157E-01    0.644E-02
DAV:  12    -0.589356315630E+03   -0.38953E-04   -0.30377E-04 10560   0.931E-02    0.331E-02
DAV:  13    -0.589356310351E+03    0.52793E-05   -0.47665E-05  6296   0.784E-02    0.234E-02
DAV:  14    -0.589356307776E+03    0.25745E-05   -0.23825E-05  6248   0.421E-02
   1 F= -.58935631E+03 E0= -.58933252E+03  d E =-.475828E-01
```

### The Fermi surface

Counting the electrons on the fine mesh at 300 K puts the Fermi level −5 meV from VASP's. The sheets are:

| Band | Share of the zone filled | States per eV and cell | Speed (10⁶ m/s) | Width (eV) |
| --- | --- | --- | --- | --- |
| 115 | 0.997 | 0.172 | 0.26 | 0.91 |
| 116 | 0.933 | 2.34 | 0.31 | 0.96 |
| 117 | 0.650 | 3.52 | 0.43 | 1.14 |
| 118 | 0.344 | 2.15 | 0.49 | 1.26 |
| 119 | 0.076 | 1.03 | 0.64 | 1.16 |

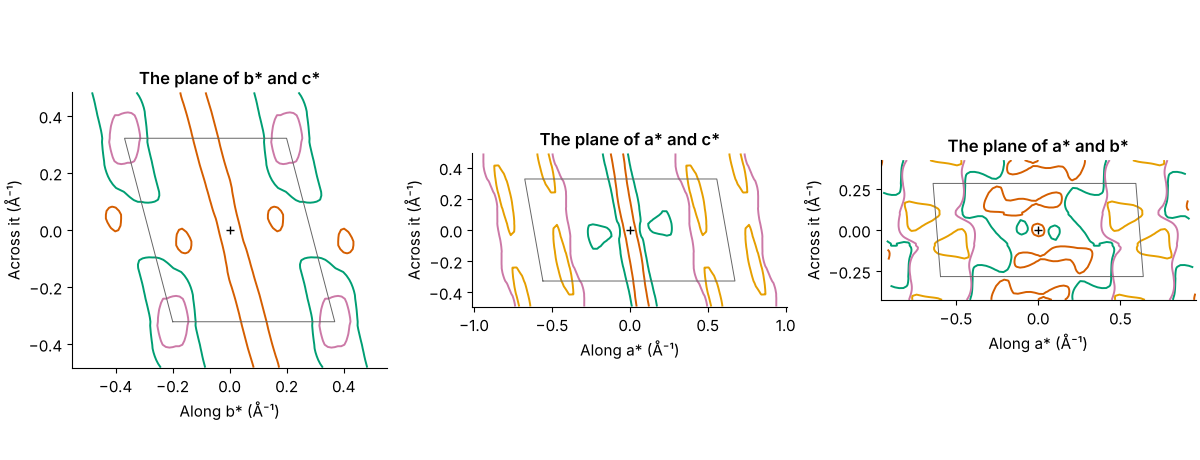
The Fermi surface of Fr3Pd5 (S33), cut by three planes through Γ, which the cross marks. The grey outline is one cell of the reciprocal lattice, whose a*, b* and c* lie along the Cartesian directions (0.99, −0.13, −0.11), (0.02, 0.96, −0.28) and (−0.07, 0.03, 1.00). Colours tell the bands apart.

### Conduction

With one time τ between collisions, σ/τ = e² ∑ vv (−∂f/∂E) over a unit volume. At 300 K, in 10¹⁹ S/(m s), it is:

```
   25.251     1.054     1.490
    1.054    23.184    -0.408
    1.490    -0.408     3.212
```

Each principal value gives a plasma energy ħ√(σ/τε₀). With one free path λ instead, σ/λ is the same sum with each term over its speed. In 10¹⁴ S/m² it is:

```
    4.747     0.198     0.246
    0.198     4.596    -0.094
    0.246    -0.094     0.836
```

5 bands cross the Fermi level, with 0.58 states per eV and atom and a root mean square speed of 0.44×10⁶ m/s. The unscreened plasma energies along the principal axes are 1.2, 3.3 and 3.6 eV. The product of the resistivity and the free path is 29×10⁻¹⁶ Ω m², the inverse of the mean σ/λ, which is for grains side by side.

| T (K) | Fermi level (meV) | States per eV and atom | σ/τ (S/(m s)) | σ/τ on the coarser mesh | S (μV/K) | S on the coarser mesh |
| --- | --- | --- | --- | --- | --- | --- |
| 300 | −5 | 0.576 | 1.72×10²⁰ | 7.86×10¹⁹ | +8.2 | +14.0 |
| 600 | −4 | 0.566 | 1.75×10²⁰ | 8.37×10¹⁹ | +11.6 | +18.5 |
| 900 | −3 | 0.558 | 1.77×10²⁰ | 8.82×10¹⁹ | +12.5 | +18.8 |

### Limits

Two bands touch within 0.1 eV of the Fermi level. The Fourier series rounds that crossing, which tends to make the density of states too high and the speeds too low. Spin–orbit coupling, which is strong on Fr, may split bands and reshape the sheets. A mesh twice as coarse, on the same density, changes the mean σ/τ by 54%, and a Fourier series smooths the places where bands cross. Spin–orbit coupling is left out. The time between collisions wasn't calculated, since that needs the coupling to phonons, so no resistivity is predicted. One time for all carriers often gives a metal's Seebeck coefficient the wrong sign.

